# Simulated properties of LuTa3SeBr22, polymorph S3

The nominal charges in LuTa3SeBr22 are Lu +3, Ta +5, Se +4 and Br -1. A structure search gave the polymorphs and their orderings their names. “The learned potential” is the interatomic potential of that search. Our DFT code, like VASP, is a plane-wave DFT code. These logs supplement a report on the compound, whose other calculations supply the inputs that aren't derived here.

S3, an ordered state, as relaxed in r²SCAN+rVV10 with no U, in fractional coordinates:
P1; a 6.587, b 13.673, c 19.596, α 103.1, β 96.2, γ 95.5
Lu 0.668 0.413 0.217
Lu 0.565 0.869 0.171
Ta 0.291 0.313 0.613
Ta 0.389 0.512 0.812
Ta 0.768 0.606 0.410
Ta 0.393 0.857 0.658
Ta 0.486 0.056 0.857
Ta 0.661 0.062 0.364
Se 0.112 0.306 0.108
Se 0.010 0.762 0.060
Br 0.584 0.494 0.919
Br 0.876 0.422 0.347
Br 0.602 0.412 0.592
Br 0.593 0.875 0.789
Br 0.089 0.781 0.700
Br 0.564 0.597 0.280
Br 0.120 0.602 0.015
Br 0.002 0.495 0.173
Br 0.518 0.696 0.619
Br 0.070 0.678 0.366
Br 0.694 0.588 0.770
Br 0.447 0.412 0.087
Br 0.091 0.329 0.506
Br 0.453 0.507 0.429
Br 0.224 0.146 0.063
Br 0.962 0.593 0.519
Br 0.267 0.673 0.851
Br 0.324 0.312 0.243
Br 0.075 0.414 0.833
Br 0.188 0.494 0.681
Br 0.791 0.227 0.154
Br 0.537 0.222 0.405
Br 0.681 0.039 0.964
Br 0.772 0.879 0.300
Br 0.707 0.955 0.638
Br 0.492 0.331 0.744
Br 0.990 0.237 0.657
Br 0.461 0.053 0.233
Br 0.928 0.317 0.998
Br 0.824 0.772 0.951
Br 0.416 0.153 0.573
Br 0.965 0.135 0.321
Br 0.790 0.133 0.814
Br 0.344 0.870 0.041
Br 0.198 0.874 0.550
Br 0.346 0.961 0.381
Br 0.222 0.766 0.195
Br 0.854 0.048 0.473
Br 0.363 0.217 0.897
Br 0.897 0.953 0.126
Br 0.172 0.958 0.877
Br 0.289 0.038 0.726
Br 0.687 0.684 0.106
Br 0.647 0.767 0.452
Lu has 6 Br at 2.69–2.80 Å; Ta has 6 Br at 2.41–2.74 Å; Se has 6 Br at 2.38–2.84 Å.
By those neighbours, no two Lu share an anion; the Ta polyhedra share edges with one another and form isolated groups; no two Se share an anion. All the bonds between cations and anions together form isolated groups and chains.

A calculation below may use another cell or other axes, or relax the structure again.

## Charges and bonding of LuTa3SeBr22 in polymorph S3

It is one ordered structure, in space group P1.

Bader's analysis divides space at the surfaces across which the electron density has no gradient, so that each nucleus has a basin. The basins were found in the density of all electrons, rebuilt from the projector-augmented waves, with the weights of Yu and Trinkle in critic2. The smooth valence density was then added up in them, since a grid can't resolve the cusps at the nuclei.

The cell has 54 atoms, and these vectors in Å, which fix the axes x, y and z and all fractional coordinates: a₁ = (6.5866, 0.0037, -0.0033); a₂ = (-1.3294, 13.6077, 0.0001); a₃ = (-2.0955, -4.6716, 18.9148). The density is that of r²SCAN+rVV10 in VASP at 600 eV, on a 3×2×1 mesh of k-points, and is tabulated on a grid of 120×240×360 points.

```
       N       E                     dE             d eps       ncg     rms          rms(c)
DAV:   1    -0.103801712832E+04   -0.10380E+04   -0.11709E+01  2276   0.101E+01    0.941E+01
DAV:   2    -0.103773610152E+04    0.28103E+00   -0.84044E-01  3032   0.310E+00    0.561E+01
DAV:   3    -0.103786876242E+04   -0.13266E+00   -0.27532E-01  2552   0.190E+00    0.787E+00
DAV:   4    -0.103773884287E+04    0.12992E+00   -0.10355E-01  2528   0.109E+00    0.129E+00
DAV:   5    -0.103774646287E+04   -0.76200E-02   -0.41751E-02  2968   0.473E-01    0.331E-01
DAV:   6    -0.103774658892E+04   -0.12605E-03   -0.39638E-03  3120   0.176E-01    0.171E-01
DAV:   7    -0.103774661433E+04   -0.25409E-04   -0.45042E-04  3088   0.697E-02    0.161E-01
DAV:   8    -0.103774663681E+04   -0.22483E-04   -0.58741E-05  1936   0.442E-02    0.366E-02
DAV:   9    -0.103774665518E+04   -0.18371E-04   -0.47344E-05  1664   0.149E-02    0.234E-02
DAV:  10    -0.103774666188E+04   -0.66987E-05   -0.53392E-06  1248   0.737E-03
   1 F= -.10377467E+04 E0= -.10377467E+04  d E =-.520019E-16
```

This is critic2's table, with the atoms in order of atomic number. Volumes are in bohr³, each of 0.14818 Å³. The last column has the valence electrons in each basin, and the columns cp, ncp and mult, which label the sites, aren't used. Nor are Pop and Lap, the sums of the whole density and its Laplacian, which the cusps spoil.

```
* Integrated atomic properties
# Integrable properties 1 to 4
# Id   cp   ncp   Name  Z   mult     Volume            Pop             Lap          electrons
  1    1    1      Se   34  --   1.08551863E+02  3.17671262E+01  3.43172822E-02  5.12700335E+00
  2    2    2      Se   34  --   1.08850994E+02  3.25581145E+01 -1.54494472E-02  5.12705796E+00
  3    3    3      Br   35  --   2.45407167E+02  3.46320557E+01 -1.09553453E+00  7.41335347E+00
  4    4    4      Br   35  --   2.35228407E+02  3.84290271E+01  9.55951084E-01  7.60406238E+00
  5    5    5      Br   35  --   2.42308081E+02  3.62740825E+01  1.75507438E+00  7.45164698E+00
  6    6    6      Br   35  --   2.22077052E+02  4.06090035E+01  5.52083614E-02  7.53415432E+00
  7    7    7      Br   35  --   2.43577585E+02  3.42188391E+01 -2.53571879E-02  7.45349782E+00
  8    8    8      Br   35  --   2.36943304E+02  3.48444266E+01 -6.00365575E-01  7.60443355E+00
  9    9    9      Br   35  --   2.35099325E+02  3.37162521E+01 -4.14785954E-03  7.17112739E+00
  10   10   10     Br   35  --   2.36874784E+02  3.48538065E+01 -2.87380792E-02  7.52250470E+00
  11   11   11     Br   35  --   2.38804877E+02  3.91371447E+01  2.27321604E-01  7.39184061E+00
  12   12   12     Br   35  --   2.50170156E+02  3.41445332E+01  6.35788548E-01  7.44995706E+00
  13   13   13     Br   35  --   2.43546780E+02  3.60012642E+01 -7.40993972E-01  7.45268713E+00
  14   14   14     Br   35  --   2.37964963E+02  3.42224941E+01  4.76426626E-01  7.41380879E+00
  15   15   15     Br   35  --   2.43082130E+02  4.15141114E+01 -2.56999466E+00  7.40288735E+00
  16   16   16     Br   35  --   2.44645608E+02  3.41113033E+01 -1.03979936E-01  7.45385183E+00
  17   17   17     Br   35  --   2.38408222E+02  3.51713922E+01 -1.03753567E-01  7.18321113E+00
  18   18   18     Br   35  --   2.42790534E+02  3.43434726E+01  1.76765746E+00  7.40764354E+00
  19   19   19     Br   35  --   2.38791611E+02  3.41586984E+01  2.86359607E-01  7.39140291E+00
  20   20   20     Br   35  --   2.40981773E+02  3.48754077E+01 -3.30635226E-01  7.52943695E+00
  21   21   21     Br   35  --   2.43975316E+02  3.56002209E+01 -8.73626687E-01  7.45770522E+00
  22   22   22     Br   35  --   2.21118901E+02  3.41315247E+01  2.59213098E-01  7.52933632E+00
  23   23   23     Br   35  --   2.31641163E+02  3.44754046E+01  2.72696136E-01  7.38933835E+00
  24   24   24     Br   35  --   2.39859917E+02  3.40021981E+01  2.54751077E-01  7.39591408E+00
  25   25   25     Br   35  --   2.39717333E+02  3.41548345E+01 -2.28035305E-01  7.40254595E+00
  26   26   26     Br   35  --   2.34255960E+02  3.55600510E+01 -5.23560203E-01  7.60181856E+00
  27   27   27     Br   35  --   2.44269626E+02  3.43701724E+01 -9.19225545E-01  7.45463687E+00
  28   28   28     Br   35  --   2.19112705E+02  3.45273368E+01  6.69803743E-01  7.52873843E+00
  29   29   29     Br   35  --   2.47353632E+02  3.46300558E+01  1.11591355E+00  7.45194862E+00
  30   30   30     Br   35  --   2.33158580E+02  3.45914225E+01  1.26796069E-01  7.59934793E+00
  31   31   31     Br   35  --   2.43096173E+02  3.47827803E+01  5.80455476E-01  7.18503103E+00
  32   32   32     Br   35  --   2.39857278E+02  3.52581065E+01  2.63951388E-01  7.18233335E+00
  33   33   33     Br   35  --   2.40541159E+02  3.43496024E+01  8.48502963E-01  7.39582200E+00
  34   34   34     Br   35  --   2.45702298E+02  3.41989685E+01 -9.18036532E-01  7.45165914E+00
  35   35   35     Br   35  --   2.46838443E+02  3.63225237E+01 -5.37146113E-01  7.45251695E+00
  36   36   36     Br   35  --   2.33124405E+02  3.42499294E+01  4.56492810E-01  7.40193491E+00
  37   37   37     Br   35  --   2.47101972E+02  3.53039512E+01 -6.60056202E-01  7.40598689E+00
  38   38   38     Br   35  --   2.50983081E+02  3.41451810E+01  2.46363573E-01  7.45904459E+00
  39   39   39     Br   35  --   2.45403371E+02  3.49700837E+01  5.40321805E-02  7.52711473E+00
  40   40   40     Br   35  --   2.46638442E+02  3.40025997E+01  3.30807377E-01  7.40979195E+00
  41   41   41     Br   35  --   2.39812411E+02  3.47140582E+01 -1.06224404E+00  7.39664493E+00
  42   42   42     Br   35  --   2.40002434E+02  3.42222126E+01 -3.55790547E-02  7.53526492E+00
  43   43   43     Br   35  --   2.41763577E+02  3.46439327E+01  3.34995705E-01  7.45572037E+00
  44   44   44     Br   35  --   2.19205149E+02  3.57243829E+01  2.84532540E-01  7.52924860E+00
  45   45   45     Br   35  --   2.34245061E+02  3.45144376E+01  7.14520859E-01  7.40503579E+00
  46   46   46     Br   35  --   2.39187262E+02  3.56201512E+01 -1.44860592E+00  7.39743178E+00
  47   47   47     Lu   71  --   9.53315562E+01  7.18669629E+01 -2.73524193E-01  2.29750431E+01
  48   48   48     Lu   71  --   9.51689201E+01  6.62590651E+01 -2.54659744E-02  2.29762317E+01
  49   49   49     Ta   73  --   8.45789494E+01  7.05652750E+01 -1.18410975E-01  1.07615557E+01
  50   50   50     Ta   73  --   8.45071344E+01  6.87474417E+01 -1.22497149E-03  1.07597424E+01
  51   51   51     Ta   73  --   8.47798046E+01  6.86832622E+01  1.10978564E-01  1.07593119E+01
  52   52   52     Ta   73  --   8.45869314E+01  6.94172252E+01  1.78633966E-01  1.07606920E+01
  53   53   53     Ta   73  --   8.45111437E+01  6.68729445E+01 -3.58512642E-02  1.07617753E+01
  54   54   54     Ta   73  --   8.47650306E+01  6.97352904E+01 -1.80029960E-02  1.07581660E+01
------------------------------------------------------------------------------------------------
  Sum                            1.14403003E+04  2.16479615E+03 -5.99769505E-11  4.48000000E+02
```

critic2 took 45.0 s, reading the grids included, with 16 threads (Intel(R) Xeon(R) Processor).

The basins hold 447.999 of the cell's 448 valence electrons, and fill 1695.28 of its 1695.28 Å³. An atom's charge is the valence count that the calculation gives it, less the electrons N in its basin. Its radius is that of a sphere of the basin's volume.

| Site | Atoms | Fractional position | Valence | N | Charge (e) | Volume (Å³) | Radius (Å) |
| --- | --- | --- | --- | --- | --- | --- | --- |
| Lu1 | 1 | 0.668 0.413 0.217 | 25 | 22.975 | +2.025 | 14.13 | 1.50 |
| Lu2 | 1 | 0.565 0.869 0.171 | 25 | 22.976 | +2.024 | 14.10 | 1.50 |
| Ta1 | 1 | 0.291 0.313 0.613 | 13 | 10.762 | +2.238 | 12.53 | 1.44 |
| Ta2 | 1 | 0.389 0.512 0.812 | 13 | 10.760 | +2.240 | 12.52 | 1.44 |
| Ta3 | 1 | 0.768 0.606 0.410 | 13 | 10.759 | +2.241 | 12.56 | 1.44 |
| Ta4 | 1 | 0.394 0.857 0.658 | 13 | 10.761 | +2.239 | 12.53 | 1.44 |
| Ta5 | 1 | 0.486 0.056 0.857 | 13 | 10.762 | +2.238 | 12.52 | 1.44 |
| Ta6 | 1 | 0.661 0.062 0.364 | 13 | 10.758 | +2.242 | 12.56 | 1.44 |
| Se1 | 1 | 0.112 0.306 0.108 | 6 | 5.127 | +0.873 | 16.09 | 1.57 |
| Se2 | 1 | 0.010 0.762 0.060 | 6 | 5.127 | +0.873 | 16.13 | 1.57 |
| Br1 | 1 | 0.584 0.494 0.919 | 7 | 7.413 | -0.413 | 36.37 | 2.06 |
| Br2 | 1 | 0.876 0.422 0.347 | 7 | 7.604 | -0.604 | 34.86 | 2.03 |
| Br3 | 1 | 0.602 0.412 0.592 | 7 | 7.452 | -0.452 | 35.91 | 2.05 |
| Br4 | 1 | 0.593 0.875 0.789 | 7 | 7.534 | -0.534 | 32.91 | 1.99 |
| Br5 | 1 | 0.089 0.781 0.700 | 7 | 7.454 | -0.454 | 36.09 | 2.05 |
| Br6 | 1 | 0.564 0.597 0.280 | 7 | 7.604 | -0.604 | 35.11 | 2.03 |
| Br7 | 1 | 0.120 0.602 0.015 | 7 | 7.171 | -0.171 | 34.84 | 2.03 |
| Br8 | 1 | 0.002 0.495 0.173 | 7 | 7.522 | -0.522 | 35.10 | 2.03 |
| Br9 | 1 | 0.518 0.696 0.619 | 7 | 7.392 | -0.392 | 35.39 | 2.04 |
| Br10 | 1 | 0.070 0.678 0.366 | 7 | 7.450 | -0.450 | 37.07 | 2.07 |
| Br11 | 1 | 0.694 0.588 0.770 | 7 | 7.453 | -0.453 | 36.09 | 2.05 |
| Br12 | 1 | 0.447 0.412 0.087 | 7 | 7.414 | -0.414 | 35.26 | 2.03 |
| Br13 | 1 | 0.091 0.329 0.506 | 7 | 7.403 | -0.403 | 36.02 | 2.05 |
| Br14 | 1 | 0.453 0.507 0.429 | 7 | 7.454 | -0.454 | 36.25 | 2.05 |
| Br15 | 1 | 0.224 0.146 0.063 | 7 | 7.183 | -0.183 | 35.33 | 2.04 |
| Br16 | 1 | 0.962 0.593 0.519 | 7 | 7.408 | -0.408 | 35.98 | 2.05 |
| Br17 | 1 | 0.267 0.673 0.851 | 7 | 7.391 | -0.391 | 35.39 | 2.04 |
| Br18 | 1 | 0.324 0.312 0.243 | 7 | 7.529 | -0.529 | 35.71 | 2.04 |
| Br19 | 1 | 0.075 0.414 0.833 | 7 | 7.458 | -0.458 | 36.15 | 2.05 |
| Br20 | 1 | 0.188 0.494 0.681 | 7 | 7.529 | -0.529 | 32.77 | 1.99 |
| Br21 | 1 | 0.791 0.227 0.154 | 7 | 7.389 | -0.389 | 34.33 | 2.02 |
| Br22 | 1 | 0.537 0.222 0.405 | 7 | 7.396 | -0.396 | 35.54 | 2.04 |
| Br23 | 1 | 0.681 0.039 0.964 | 7 | 7.402 | -0.402 | 35.52 | 2.04 |
| Br24 | 1 | 0.772 0.879 0.300 | 7 | 7.602 | -0.602 | 34.71 | 2.02 |
| Br25 | 1 | 0.707 0.955 0.638 | 7 | 7.455 | -0.455 | 36.20 | 2.05 |
| Br26 | 1 | 0.492 0.331 0.744 | 7 | 7.529 | -0.529 | 32.47 | 1.98 |
| Br27 | 1 | 0.990 0.237 0.657 | 7 | 7.452 | -0.452 | 36.65 | 2.06 |
| Br28 | 1 | 0.461 0.053 0.233 | 7 | 7.599 | -0.599 | 34.55 | 2.02 |
| Br29 | 1 | 0.928 0.317 0.998 | 7 | 7.185 | -0.185 | 36.02 | 2.05 |
| Br30 | 1 | 0.824 0.772 0.951 | 7 | 7.182 | -0.182 | 35.54 | 2.04 |
| Br31 | 1 | 0.416 0.153 0.573 | 7 | 7.396 | -0.396 | 35.64 | 2.04 |
| Br32 | 1 | 0.965 0.135 0.321 | 7 | 7.452 | -0.452 | 36.41 | 2.06 |
| Br33 | 1 | 0.790 0.133 0.814 | 7 | 7.452 | -0.452 | 36.58 | 2.06 |
| Br34 | 1 | 0.344 0.870 0.041 | 7 | 7.402 | -0.402 | 34.55 | 2.02 |
| Br35 | 1 | 0.198 0.874 0.550 | 7 | 7.406 | -0.406 | 36.62 | 2.06 |
| Br36 | 1 | 0.346 0.961 0.381 | 7 | 7.459 | -0.459 | 37.19 | 2.07 |
| Br37 | 1 | 0.222 0.766 0.195 | 7 | 7.527 | -0.527 | 36.36 | 2.06 |
| Br38 | 1 | 0.854 0.048 0.473 | 7 | 7.410 | -0.410 | 36.55 | 2.06 |
| Br39 | 1 | 0.363 0.217 0.897 | 7 | 7.397 | -0.397 | 35.54 | 2.04 |
| Br40 | 1 | 0.897 0.953 0.126 | 7 | 7.535 | -0.535 | 35.56 | 2.04 |
| Br41 | 1 | 0.172 0.958 0.877 | 7 | 7.456 | -0.456 | 35.83 | 2.05 |
| Br42 | 1 | 0.289 0.038 0.726 | 7 | 7.529 | -0.529 | 32.48 | 1.98 |
| Br43 | 1 | 0.687 0.684 0.106 | 7 | 7.405 | -0.405 | 34.71 | 2.02 |
| Br44 | 1 | 0.647 0.767 0.452 | 7 | 7.397 | -0.397 | 35.44 | 2.04 |

For an error bar the charges were found again in r²SCAN with lighter settings: 500 eV, a 2×1×1 mesh, a grid of 96×192×270 points and no rVV10.

```
* Integrated atomic properties
# Integrable properties 1 to 4
# Id   cp   ncp   Name  Z   mult     Volume            Pop             Lap          electrons
  1    1    1      Se   34  --   1.08620645E+02  3.32379344E+01  6.03762173E-02  5.12800671E+00
  2    2    2      Se   34  --   1.08924533E+02  3.29166683E+01 -2.53322712E-01  5.12799673E+00
  3    3    3      Br   35  --   2.45058933E+02  3.56749489E+01 -6.90833544E-01  7.41118616E+00
  4    4    4      Br   35  --   2.35107213E+02  3.61901604E+01  1.84116201E-01  7.60384777E+00
  5    5    5      Br   35  --   2.42305165E+02  3.62958331E+01  3.48991832E+00  7.45136728E+00
  6    6    6      Br   35  --   2.21927708E+02  4.55763057E+01 -3.55715063E+00  7.53316396E+00
  7    7    7      Br   35  --   2.43684699E+02  3.45704549E+01  1.16561558E+01  7.45341836E+00
  8    8    8      Br   35  --   2.36670736E+02  3.40599146E+01 -3.23560353E-02  7.60248572E+00
  9    9    9      Br   35  --   2.35116050E+02  3.37072413E+01  1.14519287E+00  7.17096814E+00
  10   10   10     Br   35  --   2.36974205E+02  3.62097168E+01  8.67228993E-01  7.52150198E+00
  11   11   11     Br   35  --   2.38803135E+02  3.41833235E+01 -1.08080309E+00  7.39013130E+00
  12   12   12     Br   35  --   2.50289427E+02  3.42445629E+01 -5.99362734E-01  7.44998909E+00
  13   13   13     Br   35  --   2.43654082E+02  3.52388091E+01 -3.13951203E-01  7.45269156E+00
  14   14   14     Br   35  --   2.37896499E+02  3.41282342E+01 -1.73611815E+00  7.41313822E+00
  15   15   15     Br   35  --   2.42813924E+02  3.41491679E+01  7.63247006E-01  7.40061945E+00
  16   16   16     Br   35  --   2.44658279E+02  3.39001501E+01 -3.33219646E+00  7.45361763E+00
  17   17   17     Br   35  --   2.38467696E+02  3.44016099E+01 -4.68966598E+00  7.18286469E+00
  18   18   18     Br   35  --   2.42490122E+02  3.41402696E+01  5.64405810E-01  7.40485418E+00
  19   19   19     Br   35  --   2.38784516E+02  3.43887599E+01  6.68005862E-02  7.38979314E+00
  20   20   20     Br   35  --   2.40891556E+02  3.46533412E+01 -5.67924727E-01  7.52790235E+00
  21   21   21     Br   35  --   2.44062441E+02  3.42302129E+01 -2.13943635E-01  7.45811801E+00
  22   22   22     Br   35  --   2.20963162E+02  7.43466260E+01 -1.11293310E+01  7.52827801E+00
  23   23   23     Br   35  --   2.31792199E+02  3.38639377E+01 -4.26901944E-01  7.38906475E+00
  24   24   24     Br   35  --   2.39819404E+02  3.38368279E+01  8.80378060E-02  7.39424976E+00
  25   25   25     Br   35  --   2.39380989E+02  3.38066601E+01  2.98153469E-01  7.40033545E+00
  26   26   26     Br   35  --   2.34133172E+02  3.67986069E+01 -1.41371866E+00  7.60154029E+00
  27   27   27     Br   35  --   2.44344570E+02  3.44897603E+01 -4.96341220E-01  7.45486166E+00
  28   28   28     Br   35  --   2.18908052E+02  3.42428263E+01  1.01152576E+00  7.52744212E+00
  29   29   29     Br   35  --   2.47482346E+02  3.41474071E+01 -2.12630960E+00  7.45171695E+00
  30   30   30     Br   35  --   2.32961740E+02  3.69651453E+01  6.46978800E-01  7.59767795E+00
  31   31   31     Br   35  --   2.42869525E+02  3.39451903E+01  2.75393204E-01  7.18433870E+00
  32   32   32     Br   35  --   2.39713565E+02  3.46859671E+01  8.30167745E-01  7.18150080E+00
  33   33   33     Br   35  --   2.40570948E+02  3.43829346E+01 -3.41233260E-01  7.39437321E+00
  34   34   34     Br   35  --   2.45782808E+02  3.41297291E+01  1.06679915E+00  7.45173652E+00
  35   35   35     Br   35  --   2.46978688E+02  3.42535375E+01 -6.03280418E-01  7.45249830E+00
  36   36   36     Br   35  --   2.33014867E+02  7.07573058E+01  5.01752996E+00  7.40143563E+00
  37   37   37     Br   35  --   2.46789773E+02  3.44068340E+01 -2.54678734E-01  7.40373583E+00
  38   38   38     Br   35  --   2.51082324E+02  3.40410385E+01 -6.53833500E+00  7.45929506E+00
  39   39   39     Br   35  --   2.45289715E+02  3.41827603E+01  6.27226294E+00  7.52545194E+00
  40   40   40     Br   35  --   2.46260064E+02  3.43493129E+01 -6.14217963E-01  7.40712247E+00
  41   41   41     Br   35  --   2.39857279E+02  3.52761937E+01  6.50449015E-01  7.39538878E+00
  42   42   42     Br   35  --   2.40077333E+02  5.55489487E+01  2.11406325E+00  7.53434862E+00
  43   43   43     Br   35  --   2.41773359E+02  3.41501279E+01 -1.67767427E+00  7.45559655E+00
  44   44   44     Br   35  --   2.19000992E+02  3.53648824E+01  1.65271254E+00  7.52794689E+00
  45   45   45     Br   35  --   2.34440574E+02  3.44394009E+01 -2.32207619E-01  7.40514052E+00
  46   46   46     Br   35  --   2.39159936E+02  3.88688142E+01  2.58703744E+00  7.39577942E+00
  47   47   47     Lu   71  --   9.55204157E+01  6.64496313E+01  1.55879671E-02  2.29779007E+01
  48   48   48     Lu   71  --   9.53607509E+01  6.95937027E+01  1.82963836E-01  2.29791244E+01
  49   49   49     Ta   73  --   8.49150342E+01  6.88898730E+01 -8.54886141E-02  1.07670613E+01
  50   50   50     Ta   73  --   8.48469267E+01  7.15047549E+01  4.04177559E-01  1.07651383E+01
  51   51   51     Ta   73  --   8.51205679E+01  6.80316917E+01  1.45473495E-01  1.07649357E+01
  52   52   52     Ta   73  --   8.49269261E+01  6.64864595E+01  7.65381665E-01  1.07661192E+01
  53   53   53     Ta   73  --   8.48464937E+01  6.68677728E+01  5.85265470E-02  1.07672598E+01
  54   54   54     Ta   73  --   8.51142708E+01  6.75868261E+01  1.26683280E-01  1.07639424E+01
------------------------------------------------------------------------------------------------
  Sum                            1.14403003E+04  2.24678911E+03  5.96342420E-12  4.48000000E+02
```

critic2 took 20.6 s, reading the grids included, with 16 threads (Intel(R) Xeon(R) Processor).

Then they were found with those settings in the hybrid HSE06.

```
       N       E                     dE             d eps       ncg     rms          rms(c)
DAV:   1    -0.267078873996E+03   -0.26708E+03   -0.11127E+01  1456   0.328E+01    0.318E+02
DAV:   2    -0.267223058267E+03   -0.14418E+00   -0.18253E+00  1168   0.314E+00    0.263E+02
DAV:   3    -0.267191888583E+03    0.31170E-01   -0.14585E-01  1520   0.109E+00    0.228E+02
DAV:   4    -0.267186873451E+03    0.50151E-02   -0.39249E-02  1304   0.487E-01    0.181E+02
DAV:   5    -0.267184547853E+03    0.23256E-02   -0.99446E-03  1184   0.239E-01    0.143E+02
DAV:   6    -0.267184693502E+03   -0.14565E-03   -0.54804E-03   864   0.160E-01    0.115E+02
DAV:   7    -0.267185798447E+03   -0.11049E-02   -0.28097E-03   600   0.118E-01    0.929E+01
DAV:   8    -0.267186804653E+03   -0.10062E-02   -0.15522E-03   616   0.983E-02    0.755E+01
DAV:   9    -0.267187584412E+03   -0.77976E-03   -0.92805E-04   576   0.890E-02    0.607E+01
DAV:  10    -0.267188155111E+03   -0.57070E-03   -0.63895E-04   560   0.790E-02    0.477E+01
DAV:  11    -0.267188548853E+03   -0.39374E-03   -0.51997E-04   552   0.763E-02    0.374E+01
DAV:  12    -0.267188822405E+03   -0.27355E-03   -0.47890E-04   560   0.694E-02    0.300E+01
DAV:  13    -0.267189017465E+03   -0.19506E-03   -0.40772E-04   552   0.647E-02    0.240E+01
DAV:  14    -0.267189176505E+03   -0.15904E-03   -0.53371E-04   568   0.569E-02
   1 F= -.26718918E+03 E0= -.26718918E+03  d E =-.112502E-70
```

```
* Integrated atomic properties
# Integrable properties 1 to 4
# Id   cp   ncp   Name  Z   mult     Volume            Pop             Lap          electrons
  1    1    1      Se   34  --   1.07851267E+02  3.31904434E+01  1.15244879E-01  5.08047911E+00
  2    2    2      Se   34  --   1.08157907E+02  3.28696210E+01  3.83720573E-02  5.08081644E+00
  3    3    3      Br   35  --   2.45208301E+02  3.56837164E+01 -8.38693001E-01  7.42058881E+00
  4    4    4      Br   35  --   2.35027887E+02  3.61952059E+01  1.70852987E-01  7.60833056E+00
  5    5    5      Br   35  --   2.42344345E+02  3.63044968E+01  3.56735415E+00  7.45989693E+00
  6    6    6      Br   35  --   2.21702563E+02  4.55801640E+01 -3.68113322E+00  7.53682942E+00
  7    7    7      Br   35  --   2.43778120E+02  3.45798100E+01  1.15614576E+01  7.46285930E+00
  8    8    8      Br   35  --   2.36576054E+02  3.40646249E+01  2.30025339E-02  7.60662820E+00
  9    9    9      Br   35  --   2.34784111E+02  3.37052225E+01  8.67235744E-01  7.16988830E+00
  10   10   10     Br   35  --   2.37534359E+02  3.62306521E+01  9.11102764E-01  7.54241416E+00
  11   11   11     Br   35  --   2.38775638E+02  3.41902725E+01 -9.98294343E-01  7.39713400E+00
  12   12   12     Br   35  --   2.50313647E+02  3.42533477E+01 -5.29398371E-01  7.45771990E+00
  13   13   13     Br   35  --   2.43742975E+02  3.52475719E+01 -3.64979046E-01  7.46189624E+00
  14   14   14     Br   35  --   2.38232790E+02  3.41402699E+01 -1.28793770E+00  7.42575037E+00
  15   15   15     Br   35  --   2.42776293E+02  3.41560025E+01  7.10760349E-01  7.40733606E+00
  16   16   16     Br   35  --   2.44688497E+02  3.39093864E+01 -3.34046665E+00  7.46203180E+00
  17   17   17     Br   35  --   2.38176256E+02  3.44003437E+01 -5.06007615E+00  7.18231026E+00
  18   18   18     Br   35  --   2.42561693E+02  3.41496415E+01  4.94712362E-01  7.41363066E+00
  19   19   19     Br   35  --   2.38858190E+02  3.43967649E+01 -9.18103708E-03  7.39829523E+00
  20   20   20     Br   35  --   2.41472108E+02  3.46740051E+01 -5.12638640E-01  7.54845800E+00
  21   21   21     Br   35  --   2.44182664E+02  3.42396229E+01 -5.15486626E-02  7.46791701E+00
  22   22   22     Br   35  --   2.20673679E+02  7.43496109E+01 -1.09884816E+01  7.53118407E+00
  23   23   23     Br   35  --   2.31878106E+02  3.38719844E+01 -2.64665368E-02  7.39764237E+00
  24   24   24     Br   35  --   2.39802281E+02  3.38450056E+01  7.47223844E-02  7.40166344E+00
  25   25   25     Br   35  --   2.39456238E+02  3.38150723E+01  2.76250125E-01  7.40916889E+00
  26   26   26     Br   35  --   2.33991406E+02  3.68032048E+01 -1.53146058E+00  7.60549442E+00
  27   27   27     Br   35  --   2.44404967E+02  3.44984170E+01 -4.30549740E-01  7.46361060E+00
  28   28   28     Br   35  --   2.18585205E+02  3.42458959E+01  9.57736270E-01  7.53025103E+00
  29   29   29     Br   35  --   2.47601391E+02  3.41567919E+01 -2.34432608E+00  7.46100797E+00
  30   30   30     Br   35  --   2.32906594E+02  3.69707827E+01  6.81547450E-01  7.60285829E+00
  31   31   31     Br   35  --   2.42589702E+02  3.39443261E+01  2.45282068E-01  7.18445193E+00
  32   32   32     Br   35  --   2.39422437E+02  3.46848055E+01  7.26902982E-01  7.18121361E+00
  33   33   33     Br   35  --   2.40518251E+02  3.43897155E+01 -3.79257787E-01  7.40113019E+00
  34   34   34     Br   35  --   2.45829391E+02  3.41385255E+01  1.05414778E+00  7.45966408E+00
  35   35   35     Br   35  --   2.47096739E+02  3.42626496E+01 -6.51781354E-01  7.46181118E+00
  36   36   36     Br   35  --   2.33273564E+02  7.07680344E+01  5.11099287E+00  7.41291915E+00
  37   37   37     Br   35  --   2.46774507E+02  3.44136116E+01 -2.51697880E-01  7.41064801E+00
  38   38   38     Br   35  --   2.51138164E+02  3.40501470E+01 -6.53361585E+00  7.46758595E+00
  39   39   39     Br   35  --   2.45895056E+02  3.42036757E+01  6.39589375E+00  7.54621991E+00
  40   40   40     Br   35  --   2.46325537E+02  3.43583915E+01 -6.02346031E-01  7.41571739E+00
  41   41   41     Br   35  --   2.39901201E+02  3.52840624E+01  5.87921039E-01  7.40364377E+00
  42   42   42     Br   35  --   2.40710489E+02  5.55702566E+01  1.86483127E+00  7.55590011E+00
  43   43   43     Br   35  --   2.41859079E+02  3.41590913E+01 -1.43896814E+00  7.46482847E+00
  44   44   44     Br   35  --   2.18666048E+02  3.53676634E+01  1.88519433E+00  7.53044370E+00
  45   45   45     Br   35  --   2.34589819E+02  3.44484489E+01 -3.74256123E-01  7.41480404E+00
  46   46   46     Br   35  --   2.39131492E+02  3.88770923E+01  2.44113137E+00  7.40322328E+00
  47   47   47     Lu   71  --   9.50270120E+01  6.64279850E+01 -1.44035781E-02  2.29556915E+01
  48   48   48     Lu   71  --   9.48644748E+01  6.95720245E+01  1.20176091E-02  2.29570374E+01
  49   49   49     Ta   73  --   8.50692321E+01  6.88545480E+01 -9.48148100E-02  1.07315679E+01
  50   50   50     Ta   73  --   8.49825368E+01  7.14685322E+01  4.47681182E-01  1.07286172E+01
  51   51   51     Ta   73  --   8.52650521E+01  6.79953888E+01  1.76870044E-01  1.07291416E+01
  52   52   52     Ta   73  --   8.50776865E+01  6.64509247E+01  7.57339327E-01  1.07303846E+01
  53   53   53     Ta   73  --   8.49869378E+01  6.68315507E+01  4.49990164E-02  1.07311192E+01
  54   54   54     Ta   73  --   8.52603954E+01  6.75505327E+01  1.35216715E-01  1.07281444E+01
------------------------------------------------------------------------------------------------
  Sum                            1.14403003E+04  2.24678994E+03 -4.30184499E-11  4.48000000E+02
```

The error bar is the root of the sum of the squares of the two changes in each element's mean. It covers the settings and the choice between these two functionals, and not the choice of how to divide space.

| Element | First run (e) | Lighter settings (e) | HSE06 (e) | ± |
| --- | --- | --- | --- | --- |
| Lu | +2.024 | +2.021 | +2.044 | 0.022 |
| Ta | +2.240 | +2.234 | +2.270 | 0.036 |
| Se | +0.873 | +0.872 | +0.919 | 0.047 |
| Br | -0.437 | -0.436 | -0.444 | 0.008 |

Hirshfeld's rule divides space otherwise. It shares the density at each point among the atoms in proportion to their free, neutral densities, and usually gives smaller charges. Here it was applied to the smooth valence density of the first run.

```
* Integrated atomic properties
# Integrable properties 1 to 4
# Id   cp   ncp   Name  Z   mult     Volume            Pop             Lap          electrons
  1    1    1      Se   34  --   1.40547684E+02  3.22790118E+01  9.03318360E-01  5.64618595E+00
  2    2    2      Se   34  --   1.40699923E+02  3.30687181E+01  8.97174301E-01  5.64496982E+00
  3    3    3      Br   35  --   2.26159472E+02  3.42861622E+01 -4.83517688E-01  7.07439730E+00
  4    4    4      Br   35  --   2.04398381E+02  3.79285874E+01 -8.37590919E-01  7.12001056E+00
  5    5    5      Br   35  --   2.21920498E+02  3.59290972E+01 -5.04380423E-01  7.11322067E+00
  6    6    6      Br   35  --   1.99954531E+02  4.01492608E+01 -7.64116740E-01  7.08293050E+00
  7    7    7      Br   35  --   2.23314445E+02  3.38729249E+01 -5.01057390E-01  7.11411859E+00
  8    8    8      Br   35  --   2.05445601E+02  3.43388485E+01 -8.37175209E-01  7.11541217E+00
  9    9    9      Br   35  --   2.26822402E+02  3.35915587E+01 -2.33069846E-01  7.04467023E+00
  10   10   10     Br   35  --   2.10030678E+02  3.44832450E+01 -6.32754716E-01  7.16526826E+00
  11   11   11     Br   35  --   2.20023373E+02  3.87870254E+01 -5.07479288E-01  7.04887772E+00
  12   12   12     Br   35  --   2.28623626E+02  3.37919906E+01 -5.16422049E-01  7.10413186E+00
  13   13   13     Br   35  --   2.23457443E+02  3.56562721E+01 -5.05974243E-01  7.11422058E+00
  14   14   14     Br   35  --   2.14270073E+02  3.38921882E+01 -5.88735180E-01  7.09316476E+00
  15   15   15     Br   35  --   2.22787802E+02  4.11607529E+01 -5.28048208E-01  7.05659979E+00
  16   16   16     Br   35  --   2.23297802E+02  3.37595964E+01 -5.15723705E-01  7.10886175E+00
  17   17   17     Br   35  --   2.28152408E+02  3.50406515E+01 -2.52457083E-01  7.05080531E+00
  18   18   18     Br   35  --   2.22687236E+02  3.39910083E+01 -5.01015367E-01  7.06223933E+00
  19   19   19     Br   35  --   2.21435572E+02  3.38156827E+01 -4.65755512E-01  7.05549121E+00
  20   20   20     Br   35  --   2.11677184E+02  3.44967678E+01 -6.51854096E-01  7.16403339E+00
  21   21   21     Br   35  --   2.23866386E+02  3.52558047E+01 -5.03183704E-01  7.11976573E+00
  22   22   22     Br   35  --   1.99486905E+02  3.36711760E+01 -7.34916892E-01  7.07760287E+00
  23   23   23     Br   35  --   2.08568120E+02  3.41486563E+01 -5.86567831E-01  7.07209304E+00
  24   24   24     Br   35  --   2.20657230E+02  3.36501970E+01 -4.94986505E-01  7.05108735E+00
  25   25   25     Br   35  --   2.21438331E+02  3.38107283E+01 -4.75372278E-01  7.06547796E+00
  26   26   26     Br   35  --   2.03814317E+02  3.50582540E+01 -8.27347843E-01  7.11671570E+00
  27   27   27     Br   35  --   2.24048585E+02  3.40247114E+01 -4.98344485E-01  7.11570219E+00
  28   28   28     Br   35  --   1.98119199E+02  3.40665074E+01 -7.35924892E-01  7.07661544E+00
  29   29   29     Br   35  --   2.26826313E+02  3.42849512E+01 -4.98162808E-01  7.11337420E+00
  30   30   30     Br   35  --   2.03107602E+02  3.40914466E+01 -8.19733681E-01  7.11593088E+00
  31   31   31     Br   35  --   2.32580742E+02  3.46525836E+01 -2.49074464E-01  7.05315521E+00
  32   32   32     Br   35  --   2.29551016E+02  3.51274741E+01 -2.50365115E-01  7.05001016E+00
  33   33   33     Br   35  --   2.21077898E+02  3.39973137E+01 -4.93173683E-01  7.05070435E+00
  34   34   34     Br   35  --   2.24241472E+02  3.38460973E+01 -5.17639356E-01  7.10554647E+00
  35   35   35     Br   35  --   2.26436762E+02  3.59780031E+01 -5.05252766E-01  7.11450899E+00
  36   36   36     Br   35  --   2.09454516E+02  3.39228373E+01 -5.86737256E-01  7.08431981E+00
  37   37   37     Br   35  --   2.26917004E+02  3.49513801E+01 -5.01738517E-01  7.06044756E+00
  38   38   38     Br   35  --   2.28913251E+02  3.37921567E+01 -5.18634079E-01  7.11269594E+00
  39   39   39     Br   35  --   2.15852390E+02  3.45915627E+01 -6.52129354E-01  7.16190871E+00
  40   40   40     Br   35  --   2.26447002E+02  3.36505815E+01 -4.97904992E-01  7.06480183E+00
  41   41   41     Br   35  --   2.21822819E+02  3.43692237E+01 -4.76446434E-01  7.05892750E+00
  42   42   42     Br   35  --   2.11305579E+02  3.38472764E+01 -6.43927011E-01  7.17357080E+00
  43   43   43     Br   35  --   2.22093458E+02  3.43010511E+01 -4.94380282E-01  7.11936928E+00
  44   44   44     Br   35  --   1.98086167E+02  3.52631264E+01 -7.42233637E-01  7.07669357E+00
  45   45   45     Br   35  --   2.10004355E+02  3.41803571E+01 -6.05611820E-01  7.08079532E+00
  46   46   46     Br   35  --   2.20192389E+02  3.52692082E+01 -5.00991469E-01  7.05364966E+00
  47   47   47     Lu   71  --   2.25180230E+02  7.35700029E+01  3.00980890E+00  2.46023847E+01
  48   48   48     Lu   71  --   2.26586516E+02  6.79636546E+01  3.01054337E+00  2.46048621E+01
  49   49   49     Ta   73  --   1.86882246E+02  7.24196249E+01  2.75656333E+00  1.25800156E+01
  50   50   50     Ta   73  --   1.85445493E+02  7.06043618E+01  2.74284732E+00  1.25807154E+01
  51   51   51     Ta   73  --   1.86713977E+02  7.05310638E+01  2.70767741E+00  1.25726344E+01
  52   52   52     Ta   73  --   1.85601130E+02  7.12717248E+01  2.76292985E+00  1.25792989E+01
  53   53   53     Ta   73  --   1.86701693E+02  6.87296340E+01  2.75808270E+00  1.25825563E+01
  54   54   54     Ta   73  --   1.86573106E+02  7.15840625E+01  2.68896328E+00  1.25724518E+01
------------------------------------------------------------------------------------------------
  Sum                            1.14403003E+04  2.16479615E+03 -1.02900666E-09  4.48000000E+02
```

critic2 took 66.4 s, reading the grids included, with 16 threads (Intel(R) Xeon(R) Processor).

| Element | Valence | Mean N | Hirshfeld charge (e) | Bader charge (e) |
| --- | --- | --- | --- | --- |
| Lu | 25 | 24.604 | +0.396 | +2.024 |
| Ta | 13 | 12.578 | +0.422 | +2.240 |
| Se | 6 | 5.646 | +0.354 | +0.873 |
| Br | 7 | 7.092 | -0.092 | -0.437 |

The nominal charges are oxidation states that were assumed with the composition, and not calculated, so they need not be this structure's. Against them the mean Bader charges are Lu +2.02 for +3 (67%), Ta +2.24 for +5 (45%), Se +0.87 for +4 (22%) and Br -0.44 for -1 (44%).

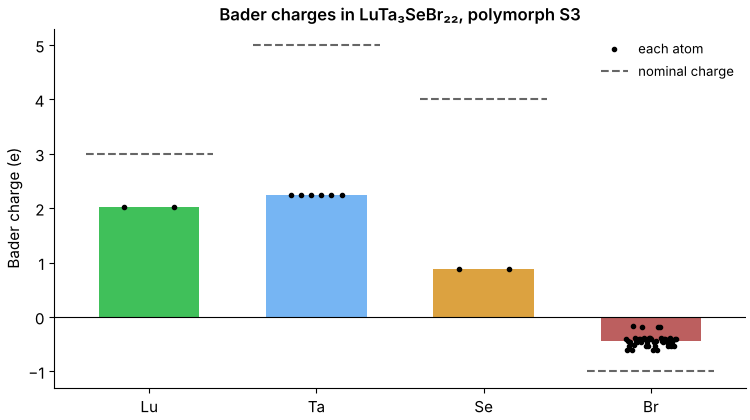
The Bader charge of each atom (dots) and each element's mean (bars), with the assumed nominal charges (dashed).

Neighbours are pairs with no third atom in the sphere that they span, and within 1.2 times either atom's nearest distance, with each distance scaled by the two covalent radii. A contact with under a fifth of the density of the densest one between the same elements is left out, as is one whose line dips twice. Along each pair's straight line the density of all electrons was interpolated, and its least value found. That lies close to the bond critical point of an unbent bond. It is low where closed shells touch, and higher where electrons are shared. Its place divides the distance into two radii.

| Pair | Distance (Å) | In the cell | Least density (e/Å³) | First radius (Å) | Second radius (Å) |
| --- | --- | --- | --- | --- | --- |
| Ta2–Br17 | 2.410 | 1 | 0.677 | 1.16 | 1.25 |
| Ta4–Br9 | 2.410 | 1 | 0.677 | 1.16 | 1.25 |
| Ta5–Br39 | 2.410 | 1 | 0.677 | 1.16 | 1.25 |
| Ta1–Br31 | 2.411 | 1 | 0.677 | 1.16 | 1.25 |
| Ta3–Br44 | 2.413 | 1 | 0.674 | 1.16 | 1.25 |
| Ta6–Br22 | 2.414 | 1 | 0.674 | 1.16 | 1.26 |
| Ta5–Br23 | 2.417 | 1 | 0.669 | 1.16 | 1.26 |
| Ta1–Br13 | 2.418 | 1 | 0.667 | 1.16 | 1.26 |
| Ta3–Br16 | 2.420 | 1 | 0.664 | 1.16 | 1.26 |
| Ta4–Br35 | 2.421 | 1 | 0.664 | 1.16 | 1.26 |
| Ta6–Br38 | 2.423 | 1 | 0.662 | 1.16 | 1.26 |
| Ta2–Br1 | 2.425 | 1 | 0.658 | 1.16 | 1.26 |
| Ta6–Br32 | 2.466 | 1 | 0.609 | 1.18 | 1.28 |
| Ta3–Br10 | 2.468 | 1 | 0.607 | 1.18 | 1.28 |
| Ta3–Br14 | 2.470 | 1 | 0.604 | 1.19 | 1.28 |
| Ta1–Br3 | 2.472 | 1 | 0.601 | 1.19 | 1.29 |
| Ta1–Br27 | 2.473 | 1 | 0.600 | 1.19 | 1.29 |
| Ta5–Br41 | 2.473 | 1 | 0.600 | 1.19 | 1.29 |
| Ta2–Br11 | 2.474 | 1 | 0.598 | 1.19 | 1.29 |
| Ta4–Br5 | 2.474 | 1 | 0.598 | 1.19 | 1.29 |
| Ta4–Br25 | 2.474 | 1 | 0.598 | 1.19 | 1.29 |
| Ta5–Br33 | 2.474 | 1 | 0.599 | 1.19 | 1.29 |
| Ta6–Br36 | 2.474 | 1 | 0.600 | 1.19 | 1.29 |
| Ta2–Br19 | 2.478 | 1 | 0.593 | 1.19 | 1.29 |
| Ta2–Br20 | 2.696 | 1 | 0.386 | 1.27 | 1.43 |
| Ta5–Br42 | 2.698 | 1 | 0.385 | 1.27 | 1.43 |
| Ta1–Br26 | 2.700 | 1 | 0.383 | 1.27 | 1.43 |
| Ta4–Br4 | 2.708 | 1 | 0.376 | 1.27 | 1.44 |
| Ta2–Br26 | 2.712 | 1 | 0.373 | 1.27 | 1.44 |
| Ta4–Br42 | 2.715 | 1 | 0.371 | 1.28 | 1.44 |
| Ta6–Br28 | 2.725 | 1 | 0.363 | 1.28 | 1.44 |
| Ta5–Br4 | 2.726 | 1 | 0.363 | 1.28 | 1.44 |
| Ta1–Br20 | 2.727 | 1 | 0.362 | 1.28 | 1.45 |
| Ta3–Br6 | 2.729 | 1 | 0.360 | 1.28 | 1.45 |
| Ta6–Br24 | 2.733 | 1 | 0.358 | 1.28 | 1.45 |
| Ta3–Br2 | 2.737 | 1 | 0.355 | 1.29 | 1.45 |
| Se2–Br7 | 2.376 | 1 | 0.667 | 1.16 | 1.21 |
| Se1–Br15 | 2.387 | 1 | 0.654 | 1.17 | 1.22 |
| Se2–Br30 | 2.387 | 1 | 0.654 | 1.17 | 1.22 |
| Se1–Br29 | 2.390 | 1 | 0.650 | 1.17 | 1.22 |
| Se1–Br21 | 2.615 | 1 | 0.431 | 1.26 | 1.36 |
| Se2–Br43 | 2.631 | 1 | 0.418 | 1.26 | 1.37 |
| Se2–Br34 | 2.633 | 1 | 0.417 | 1.26 | 1.37 |
| Se1–Br12 | 2.640 | 1 | 0.411 | 1.27 | 1.37 |
| Se1–Br8 | 2.815 | 1 | 0.292 | 1.35 | 1.46 |
| Se2–Br40 | 2.839 | 1 | 0.278 | 1.36 | 1.48 |
| Se1–Br18 | 2.840 | 1 | 0.279 | 1.36 | 1.48 |
| Se2–Br37 | 2.843 | 1 | 0.277 | 1.36 | 1.48 |
| Lu1–Br8 | 2.688 | 1 | 0.351 | 1.26 | 1.42 |
| Lu2–Br37 | 2.689 | 1 | 0.349 | 1.26 | 1.43 |
| Lu2–Br40 | 2.691 | 1 | 0.349 | 1.26 | 1.43 |
| Lu1–Br18 | 2.692 | 1 | 0.347 | 1.27 | 1.43 |
| Lu2–Br24 | 2.716 | 1 | 0.328 | 1.28 | 1.44 |
| Lu2–Br28 | 2.722 | 1 | 0.324 | 1.28 | 1.44 |
| Lu1–Br6 | 2.723 | 1 | 0.323 | 1.28 | 1.44 |
| Lu1–Br2 | 2.724 | 1 | 0.322 | 1.25 | 1.47 |
| Lu2–Br43 | 2.791 | 1 | 0.280 | 1.28 | 1.51 |
| Lu1–Br12 | 2.795 | 1 | 0.278 | 1.29 | 1.51 |
| Lu1–Br21 | 2.800 | 1 | 0.276 | 1.29 | 1.51 |
| Lu2–Br34 | 2.801 | 1 | 0.275 | 1.29 | 1.51 |

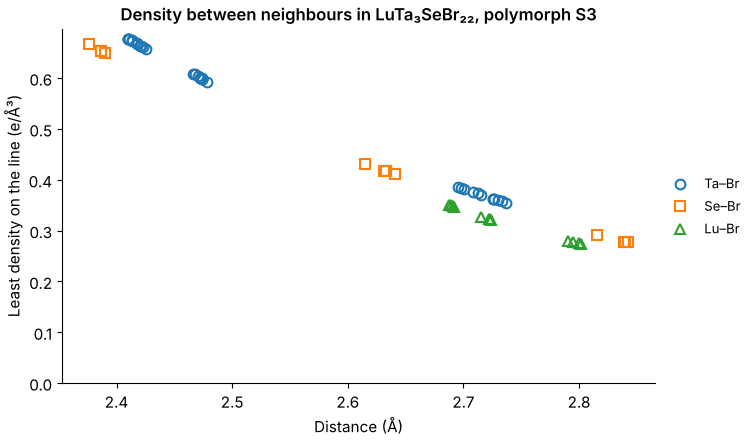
The least electron density on the straight line between each pair of neighbours, against their distance.

This is the density in e/Å³ along the densest contact of each pair of elements, against the share of the way from the first atom to the second.

| Share | Ta–Br, 2.41 Å | Se–Br, 2.38 Å | Lu–Br, 2.69 Å |
| --- | --- | --- | --- |
| 0.15 | 41.7 | 27.4 | 26.9 |
| 0.20 | 12.8 | 7.2 | 8.79 |
| 0.25 | 5.83 | 2.48 | 3.92 |
| 0.30 | 2.85 | 1.33 | 1.79 |
| 0.35 | 1.48 | 0.957 | 0.852 |
| 0.40 | 0.899 | 0.777 | 0.475 |
| 0.45 | 0.703 | 0.687 | 0.355 |
| 0.50 | 0.686 | 0.669 | 0.37 |
| 0.55 | 0.775 | 0.723 | 0.461 |
| 0.60 | 0.948 | 0.851 | 0.624 |
| 0.65 | 1.2 | 1.06 | 0.872 |
| 0.70 | 1.56 | 1.42 | 1.22 |
| 0.75 | 2.41 | 2.37 | 1.79 |
| 0.80 | 6.13 | 6.51 | 3.71 |
| 0.85 | 24.7 | 26.2 | 14.9 |

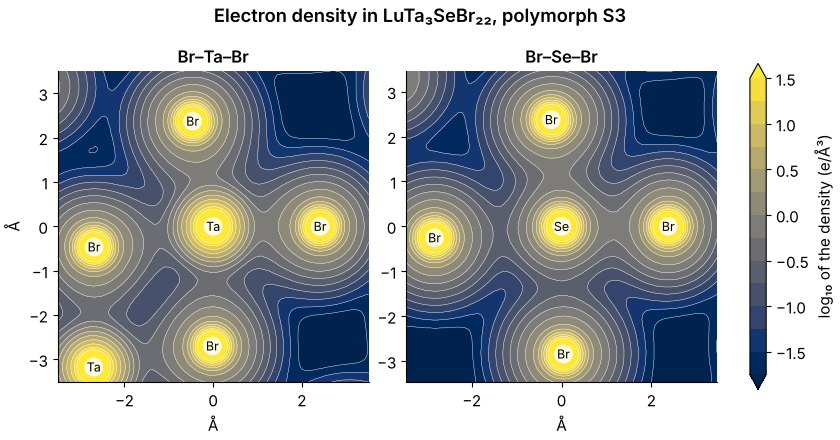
The density of all electrons in planes through Br–Ta–Br and Br–Se–Br, with contours a quarter of a decade apart. Atoms within 0.35 Å of a plane are labelled.

The electron localisation function, ELF, is near 1 where electrons pair, 0.5 in a uniform gas, and near 0 between closed shells. It was found from the smooth valence orbitals on a grid of 40×84×120 points, so it is only qualitative near a nucleus, and means nothing inside the cores. These are its values along the same lines.

| Share | Ta–Br | Se–Br | Lu–Br |
| --- | --- | --- | --- |
| 0.25 | 0.81 | 0.82 | 0.65 |
| 0.30 | 0.69 | 0.83 | 0.54 |
| 0.35 | 0.46 | 0.82 | 0.35 |
| 0.40 | 0.30 | 0.78 | 0.19 |
| 0.45 | 0.34 | 0.73 | 0.17 |
| 0.50 | 0.53 | 0.70 | 0.36 |
| 0.55 | 0.71 | 0.71 | 0.67 |
| 0.60 | 0.80 | 0.73 | 0.82 |
| 0.65 | 0.83 | 0.74 | 0.87 |
| 0.70 | 0.82 | 0.72 | 0.87 |
| 0.75 | 0.78 | 0.67 | 0.85 |

| Pair | Mean ELF where the density is least |
| --- | --- |
| Ta–Br | 0.40 |
| Se–Br | 0.54 |
| Lu–Br | 0.20 |

Its maxima above 0.6 that lie over 0.45 Å from every nucleus mark bonding pairs, lone pairs, or the closed outer shell of an anion or a cation. One this close to a heavy atom can lie inside its core. In a void with almost no density the function is unreliable. Those over 0.5 Å beyond the nearest atom's covalent radius aren't listed. This is the highest beside each site.

| Nearest site | ELF | Fractional position | Distance (Å) | Next nearest | Its distance (Å) |
| --- | --- | --- | --- | --- | --- |
| Br7 | 0.92 | 0.200 0.595 0.050 | 0.85 | Se2 | 2.69 |
| Br30 | 0.92 | 0.825 0.714 0.925 | 0.83 | Se2 | 2.70 |
| Br29 | 0.92 | 0.950 0.262 0.975 | 0.82 | Se1 | 2.61 |
| Br15 | 0.92 | 0.275 0.131 0.100 | 0.84 | Se1 | 2.70 |
| Br42 | 0.92 | 0.350 0.083 0.708 | 0.86 | Ta5 | 3.06 |
| Br26 | 0.92 | 0.425 0.286 0.758 | 0.85 | Ta1 | 3.01 |
| Br4 | 0.92 | 0.725 0.881 0.792 | 0.86 | Ta5 | 3.10 |
| Br21 | 0.92 | 0.850 0.202 0.183 | 0.82 | Se1 | 2.87 |
| Br20 | 0.92 | 0.050 0.488 0.683 | 0.91 | Ta2 | 3.11 |
| Se2 | 0.92 | 0.025 0.798 0.092 | 0.69 | Br40 | 2.34 |
| Br43 | 0.92 | 0.750 0.655 0.133 | 0.83 | Se2 | 2.86 |
| Br34 | 0.92 | 0.375 0.821 0.008 | 0.86 | Se2 | 2.82 |
| Br12 | 0.92 | 0.400 0.464 0.083 | 0.82 | Se1 | 2.89 |
| Se1 | 0.91 | 0.125 0.333 0.142 | 0.68 | Br18 | 2.35 |
| Br2 | 0.91 | 0.000 0.429 0.350 | 0.81 | Ta3 | 3.07 |
| Br24 | 0.91 | 0.900 0.881 0.300 | 0.84 | Lu2 | 3.14 |
| Br6 | 0.91 | 0.625 0.643 0.267 | 0.82 | Ta3 | 3.04 |
| Br28 | 0.91 | 0.325 0.048 0.233 | 0.89 | Lu2 | 3.13 |
| Br8 | 0.91 | 0.000 0.524 0.142 | 0.80 | Br7 | 3.07 |
| Br39 | 0.91 | 0.250 0.214 0.908 | 0.80 | Ta5 | 2.85 |
| Br31 | 0.91 | 0.525 0.155 0.558 | 0.80 | Ta1 | 2.85 |
| Br13 | 0.91 | 0.975 0.298 0.500 | 0.82 | Ta1 | 2.83 |
| Br18 | 0.91 | 0.325 0.250 0.242 | 0.85 | Br28 | 2.90 |
| Br35 | 0.91 | 0.075 0.845 0.542 | 0.85 | Ta4 | 2.89 |
| Br1 | 0.91 | 0.700 0.524 0.925 | 0.81 | Ta2 | 2.82 |
| Br37 | 0.91 | 0.225 0.702 0.192 | 0.86 | Br8 | 2.99 |
| Br40 | 0.91 | 0.875 0.976 0.092 | 0.81 | Br23 | 3.02 |
| Br17 | 0.91 | 0.150 0.679 0.858 | 0.81 | Ta2 | 2.93 |
| Br23 | 0.91 | 0.800 0.060 0.975 | 0.79 | Ta5 | 2.92 |
| Br9 | 0.91 | 0.625 0.702 0.600 | 0.84 | Ta4 | 2.83 |
| Br38 | 0.91 | 0.975 0.071 0.483 | 0.82 | Ta6 | 2.92 |
| Br44 | 0.91 | 0.525 0.762 0.458 | 0.83 | Ta3 | 2.84 |
| Br22 | 0.91 | 0.425 0.226 0.417 | 0.80 | Ta6 | 2.92 |
| Br16 | 0.91 | 0.900 0.560 0.542 | 0.81 | Ta3 | 2.85 |
| Br32 | 0.91 | 0.000 0.107 0.283 | 0.81 | Ta6 | 2.96 |
| Br10 | 0.90 | 0.100 0.655 0.325 | 0.84 | Ta3 | 3.01 |
| Br14 | 0.90 | 0.400 0.452 0.400 | 0.84 | Ta3 | 3.00 |
| Br36 | 0.90 | 0.275 0.917 0.350 | 0.82 | Ta6 | 3.02 |
| Br11 | 0.90 | 0.750 0.548 0.742 | 0.83 | Ta2 | 2.93 |
| Br5 | 0.90 | 0.025 0.821 0.725 | 0.83 | Ta4 | 2.93 |
| Br33 | 0.90 | 0.875 0.095 0.800 | 0.83 | Ta5 | 2.95 |
| Br27 | 0.90 | 0.925 0.274 0.683 | 0.83 | Ta1 | 2.97 |
| Br19 | 0.90 | 0.975 0.393 0.800 | 0.85 | Ta2 | 2.99 |
| Br3 | 0.90 | 0.700 0.429 0.625 | 0.84 | Ta1 | 2.95 |
| Br41 | 0.90 | 0.075 0.940 0.842 | 0.86 | Ta5 | 2.95 |
| Br25 | 0.90 | 0.775 0.000 0.667 | 0.79 | Ta4 | 3.00 |
| Ta5 | 0.86 | 0.450 0.060 0.833 | 0.51 | Br42 | 2.20 |
| Ta4 | 0.86 | 0.375 0.893 0.667 | 0.51 | Br42 | 2.21 |
| Ta3 | 0.86 | 0.800 0.571 0.400 | 0.54 | Br2 | 2.21 |
| Ta6 | 0.86 | 0.625 0.071 0.342 | 0.52 | Br28 | 2.23 |
| Ta1 | 0.86 | 0.275 0.345 0.625 | 0.48 | Br20 | 2.25 |
| Ta2 | 0.86 | 0.400 0.476 0.800 | 0.50 | Br26 | 2.21 |
| Lu1 | 0.70 | 0.625 0.417 0.192 | 0.57 | Br12 | 2.23 |
| Lu2 | 0.70 | 0.600 0.833 0.167 | 0.55 | Br43 | 2.28 |

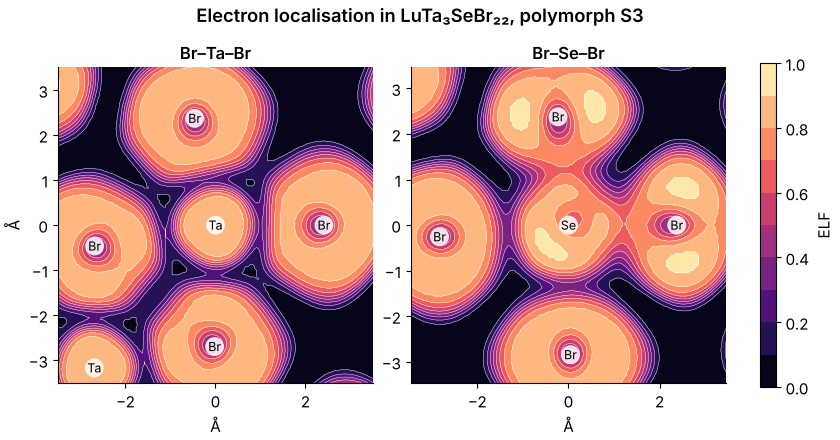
The electron localisation function of the valence electrons in planes through Br–Ta–Br and Br–Se–Br. Atoms within 0.35 Å of a plane are labelled, and values inside their cores mean nothing. Any specks or ragged edges where the density is low are numerical noise.

VASP averages an electron's electrostatic energy in the smooth density over a small sphere round each nucleus. Between atoms of one element, a lower energy tends to bind the core electrons more tightly. It isn't a core level, which also feels exchange and correlation, and the true shape of the atom's own shells inside its sphere. So calculated core levels can split by more or less. These are VASP's values in eV, with the atoms in order of atomic number.

```
 average (electrostatic) potential at core
       1 -64.6955       2 -64.7119       3 -69.2773       4 -68.9891       5 -68.7997
       6 -69.2458       7 -68.8136       8 -68.9886       9 -69.4352      10 -68.6814
      11 -69.2974      12 -68.7654      13 -68.8262      14 -69.3629      15 -69.2695
      16 -68.7779      17 -69.3739      18 -69.2287      19 -69.3195      20 -68.6982
      21 -68.8055      22 -69.2615      23 -69.4213      24 -69.2411      25 -69.2851
      26 -68.9643      27 -68.7883      28 -69.2353      29 -68.7823      30 -69.0130
      31 -69.4247      32 -69.4225      33 -69.2951      34 -68.7859      35 -68.7844
      36 -69.4150      37 -69.2598      38 -68.7539      39 -68.6815      40 -69.2078
      41 -69.2972      42 -68.6805      43 -68.8003      44 -69.2256      45 -69.3911
      46 -69.2275      47 -42.1688      48 -42.1502      49-101.2571      50-101.2883
      51-101.2485      52-101.2693      53-101.2520      54-101.2534
```

| Site | Energy at the core (eV) | Below the element's mean (eV) | Madelung potential of the Bader charges (V) | Of the nominal charges (V) |
| --- | --- | --- | --- | --- |
| Lu1 | -42.169 | +0.01 | -12.25 | -17.28 |
| Lu2 | -42.150 | -0.01 | -12.29 | -17.44 |
| Ta1 | -101.257 | 0.00 | -14.85 | -33.30 |
| Ta2 | -101.288 | +0.03 | -14.89 | -33.77 |
| Ta3 | -101.249 | -0.01 | -14.89 | -33.13 |
| Ta4 | -101.269 | +0.01 | -14.86 | -33.45 |
| Ta5 | -101.252 | -0.01 | -14.88 | -33.66 |
| Ta6 | -101.253 | -0.01 | -14.83 | -32.96 |
| Se1 | -64.695 | -0.01 | -6.50 | -26.54 |
| Se2 | -64.712 | +0.01 | -6.48 | -26.63 |
| Br1 | -69.277 | +0.20 | +4.15 | +8.63 |
| Br2 | -68.989 | -0.09 | +6.84 | +12.10 |
| Br3 | -68.800 | -0.28 | +4.37 | +9.47 |
| Br4 | -69.246 | +0.16 | +6.42 | +12.86 |
| Br5 | -68.814 | -0.27 | +4.33 | +9.26 |
| Br6 | -68.989 | -0.09 | +7.08 | +12.94 |
| Br7 | -69.435 | +0.35 | +0.97 | +8.77 |
| Br8 | -68.681 | -0.40 | +5.15 | +11.79 |
| Br9 | -69.297 | +0.22 | +4.32 | +9.85 |
| Br10 | -68.765 | -0.32 | +4.37 | +10.27 |
| Br11 | -68.826 | -0.26 | +4.33 | +9.04 |
| Br12 | -69.363 | +0.28 | +4.19 | +10.76 |
| Br13 | -69.269 | +0.19 | +4.20 | +9.67 |
| Br14 | -68.778 | -0.30 | +4.47 | +9.91 |
| Br15 | -69.374 | +0.29 | +1.01 | +8.92 |
| Br16 | -69.229 | +0.15 | +4.22 | +9.54 |
| Br17 | -69.320 | +0.24 | +4.22 | +9.35 |
| Br18 | -68.698 | -0.38 | +5.09 | +11.43 |
| Br19 | -68.805 | -0.28 | +4.24 | +8.58 |
| Br20 | -69.261 | +0.18 | +6.40 | +13.08 |
| Br21 | -69.421 | +0.34 | +4.21 | +11.73 |
| Br22 | -69.241 | +0.16 | +4.38 | +10.38 |
| Br23 | -69.285 | +0.20 | +4.24 | +9.33 |
| Br24 | -68.964 | -0.12 | +6.97 | +12.67 |
| Br25 | -68.788 | -0.29 | +4.25 | +9.09 |
| Br26 | -69.235 | +0.15 | +6.54 | +13.50 |
| Br27 | -68.782 | -0.30 | +4.25 | +9.38 |
| Br28 | -69.013 | -0.07 | +7.00 | +12.67 |
| Br29 | -69.425 | +0.34 | +0.87 | +7.86 |
| Br30 | -69.422 | +0.34 | +0.91 | +8.13 |
| Br31 | -69.295 | +0.21 | +4.39 | +10.04 |
| Br32 | -68.786 | -0.30 | +4.56 | +10.65 |
| Br33 | -68.784 | -0.30 | +4.23 | +9.03 |
| Br34 | -69.415 | +0.33 | +4.15 | +10.70 |
| Br35 | -69.260 | +0.18 | +4.16 | +9.23 |
| Br36 | -68.754 | -0.33 | +4.41 | +9.84 |
| Br37 | -68.681 | -0.40 | +5.04 | +11.53 |
| Br38 | -69.208 | +0.13 | +4.17 | +9.35 |
| Br39 | -69.297 | +0.22 | +4.27 | +9.41 |
| Br40 | -68.680 | -0.40 | +5.11 | +11.01 |
| Br41 | -68.800 | -0.28 | +4.32 | +9.01 |
| Br42 | -69.226 | +0.14 | +6.53 | +13.55 |
| Br43 | -69.391 | +0.31 | +4.39 | +11.72 |
| Br44 | -69.228 | +0.15 | +4.35 | +10.16 |

The Madelung potentials are Ewald sums over point charges at the other nuclei. A higher one binds electrons more tightly, but it leaves out the atom's own charge and the shapes of its neighbours, so it need not follow small shifts. Their energy, E = ½ Σ qV, is -3.28 eV per atom with the Bader charges and -16.43 with the nominal ones.

## Thermal expansion and heat capacity of polymorph S3

The phonons here are calculated in the learned interatomic potential that was used for the structure search.

A harmonic crystal doesn't expand. A real one does because its frequencies change with strain, so that straining it can lower the phonons' free energy at the cost of some elastic energy. Two routes are taken. The first expands to first order about the static structure, which gives every direction. The second finds the least of the free energy over several volumes, which also gives the bulk modulus against temperature, but it keeps the static shape of the cell at each volume. Neither includes the change of frequency that the phonons' own amplitudes bring.

### Polymorph S3

The structure (P1, 54 atoms) was taken from DFT and relaxed again in the learned potential, since phonons need a structure at rest in the forces that are used. Its volume went from 31.394 to 30.561 Å³ per atom, a change of −2.7%, and the furthest that an atom moved within the cell was 0.043 Å. The conventional cell is then a = 6.513, b = 13.557 and c = 19.452 Å, with α = 103.1°, β = 96.1° and γ = 95.6°.

The force constants come from moving each of the 54 atoms of the primitive cell by ±0.02 Å along three axes, in a supercell of 1242 atoms whose shortest repeat is 36.2 Å. On a mesh of 12×6×4 wave vectors, which avoids Γ, the frequencies reach 8.51 THz and average 3.58 THz. The lowest is 0.07 THz, so none is imaginary.

The mesh's modes are spread as follows, per atom of the crystal. Each mode is divided among the elements by their shares of its kinetic energy.

| Frequency (THz) | All | Se | Br | Lu | Ta |
| --- | --- | --- | --- | --- | --- |
| 0.00 to 0.28 | 0.0055 | 0.0002 | 0.0038 | 0.0004 | 0.0012 |
| 0.28 to 0.57 | 0.0365 | 0.0009 | 0.0253 | 0.0022 | 0.0081 |
| 0.57 to 0.85 | 0.1269 | 0.0024 | 0.0901 | 0.0077 | 0.0267 |
| 0.85 to 1.13 | 0.1942 | 0.0033 | 0.1435 | 0.0146 | 0.0328 |
| 1.13 to 1.42 | 0.2033 | 0.0045 | 0.1745 | 0.0072 | 0.0170 |
| 1.42 to 1.70 | 0.1601 | 0.0027 | 0.1476 | 0.0031 | 0.0066 |
| 1.70 to 1.99 | 0.1340 | 0.0014 | 0.1187 | 0.0115 | 0.0024 |
| 1.99 to 2.27 | 0.1528 | 0.0020 | 0.1280 | 0.0087 | 0.0140 |
| 2.27 to 2.55 | 0.2101 | 0.0027 | 0.1828 | 0.0068 | 0.0179 |
| 2.55 to 2.84 | 0.1469 | 0.0034 | 0.1243 | 0.0073 | 0.0118 |
| 2.84 to 3.12 | 0.1107 | 0.0022 | 0.0918 | 0.0009 | 0.0158 |
| 3.12 to 3.40 | 0.2245 | 0.0016 | 0.1920 | 0.0013 | 0.0297 |
| 3.40 to 3.69 | 0.1555 | 0.0032 | 0.1328 | 0.0008 | 0.0186 |
| 3.69 to 3.97 | 0.1115 | 0.0077 | 0.1010 | 0.0012 | 0.0016 |
| 3.97 to 4.25 | 0.0644 | 0.0037 | 0.0591 | 0.0009 | 0.0007 |
| 4.25 to 4.54 | 0.0788 | 0.0025 | 0.0691 | 0.0011 | 0.0061 |
| 4.54 to 4.82 | 0.1024 | 0.0016 | 0.0976 | 0.0004 | 0.0027 |
| 4.82 to 5.11 | 0.0810 | 0.0009 | 0.0757 | 0.0020 | 0.0024 |
| 5.11 to 5.39 | 0.0799 | 0.0011 | 0.0691 | 0.0086 | 0.0010 |
| 5.39 to 5.67 | 0.0557 | 0.0007 | 0.0393 | 0.0156 | 0.0001 |
| 5.67 to 5.96 | 0.0096 | 0.0001 | 0.0064 | 0.0031 | 0.0000 |
| 6.24 to 6.52 | 0.0068 | 0.0030 | 0.0031 | 0.0005 | 0.0002 |
| 6.52 to 6.81 | 0.1278 | 0.0116 | 0.1025 | 0.0017 | 0.0120 |
| 6.81 to 7.09 | 0.0291 | 0.0068 | 0.0153 | 0.0007 | 0.0062 |
| 7.09 to 7.37 | 0.0435 | 0.0018 | 0.0262 | 0.0001 | 0.0153 |
| 7.37 to 7.66 | 0.1291 | 0.0195 | 0.0818 | 0.0011 | 0.0266 |
| 7.66 to 7.94 | 0.1075 | 0.0113 | 0.0719 | 0.0008 | 0.0234 |
| 7.94 to 8.23 | 0.0865 | 0.0069 | 0.0561 | 0.0005 | 0.0230 |
| 8.23 to 8.51 | 0.0252 | 0.0013 | 0.0147 | 0.0001 | 0.0090 |

#### Heat capacity and entropy

With x = hν/kT, a mode adds k·x²eˣ/(eˣ − 1)² to the heat capacity, k[x/(eˣ − 1) − ln(1 − e⁻ˣ)] to the entropy, and hν/2 + kT ln(1 − e⁻ˣ) to the free energy. These are averaged over the mesh, and given per atom. The mean square frequency is 17.77 THz², which corresponds to a Debye temperature of (h/k)·√(5⟨ν²⟩/3) = 261 K.

| T (K) | Free energy (meV) | Energy (meV) | Entropy (k) | Cv (k) | Cv (J/(g K)) |
| --- | --- | --- | --- | --- | --- |
| 0 | 22.18 | 22.18 | 0.0000 | 0.0000 | 0.0000 |
| 30 | 21.70 | 23.11 | 0.5463 | 0.8899 | 0.0782 |
| 40 | 21.10 | 24.02 | 0.8482 | 1.2153 | 0.1068 |
| 50 | 20.24 | 25.19 | 1.1496 | 1.4881 | 0.1308 |
| 75 | 16.98 | 28.97 | 1.8545 | 1.9836 | 0.1743 |
| 100 | 12.31 | 33.60 | 2.4711 | 2.2945 | 0.2016 |
| 125 | 6.40 | 38.78 | 3.0060 | 2.4922 | 0.2190 |
| 150 | −0.59 | 44.29 | 3.4726 | 2.6214 | 0.2304 |
| 200 | −17.29 | 55.95 | 4.2496 | 2.7699 | 0.2434 |
| 250 | −37.00 | 68.06 | 4.8768 | 2.8470 | 0.2502 |
| 300 | −59.17 | 80.43 | 5.4001 | 2.8913 | 0.2541 |
| 350 | −83.43 | 92.95 | 5.8480 | 2.9190 | 0.2565 |
| 400 | −109.48 | 105.57 | 6.2391 | 2.9373 | 0.2581 |
| 450 | −137.13 | 118.26 | 6.5858 | 2.9501 | 0.2592 |
| 500 | −166.19 | 130.99 | 6.8972 | 2.9593 | 0.2600 |
| 600 | −228.02 | 156.55 | 7.4379 | 2.9714 | 0.2611 |
| 700 | −294.14 | 182.19 | 7.8965 | 2.9788 | 0.2618 |
| 800 | −363.94 | 207.88 | 8.2946 | 2.9836 | 0.2622 |
| 900 | −436.96 | 233.61 | 8.6462 | 2.9869 | 0.2625 |
| 1000 | −512.85 | 259.36 | 8.9611 | 2.9893 | 0.2627 |

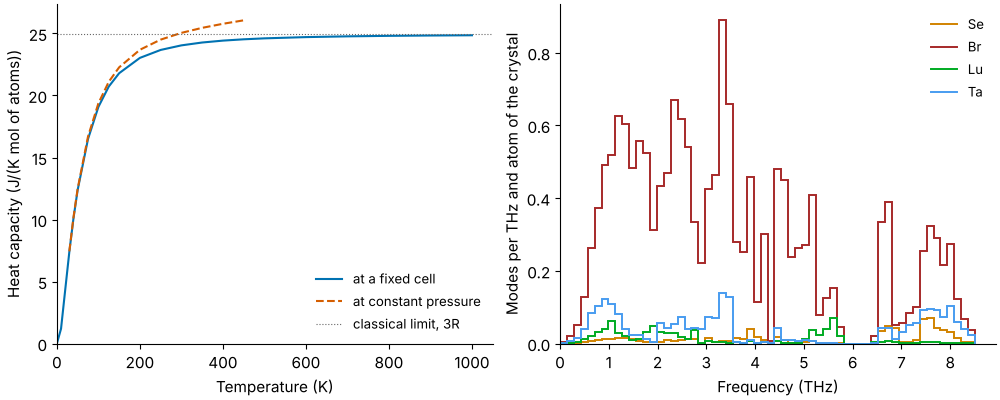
The lattice's heat capacity in S3 (left), and the density of the phonons from which it comes, divided among the elements by their shares of each mode's kinetic energy (right). The curve at constant pressure ends before the strain from warming passes 1.7% in the mean or 3% in one direction.

#### Stiffness

The cell was strained by ±0.6% in each of the six Voigt directions, with shears as engineering strains, and its atoms were relaxed each time. x, y and z are the Cartesian axes in which the conventional cell's unit vectors are a = (1.000, 0.000, 0.000), b = (−0.097, 0.995, 0.000), c = (−0.106, −0.238, 0.965). Stresses are in GPa, and positive in tension.

| Strain | xx | yy | zz | yz | xz | xy | Energy (meV/atom) | Largest shift (Å) |
| --- | --- | --- | --- | --- | --- | --- | --- | --- |
| +xx | 0.143 | 0.029 | 0.047 | 0.010 | 0.004 | 0.001 | 0.085 | 0.015 |
| −xx | −0.157 | −0.031 | −0.050 | −0.010 | −0.005 | −0.001 | 0.090 | 0.014 |
| +yy | 0.029 | 0.126 | 0.051 | −0.013 | 0.000 | −0.001 | 0.075 | 0.013 |
| −yy | −0.032 | −0.141 | −0.053 | 0.014 | 0.000 | 0.000 | 0.081 | 0.013 |
| +zz | 0.047 | 0.049 | 0.144 | 0.020 | −0.004 | 0.004 | 0.086 | 0.021 |
| −zz | −0.051 | −0.055 | −0.157 | −0.023 | 0.004 | −0.004 | 0.089 | 0.020 |
| +yz | 0.010 | −0.015 | 0.020 | 0.053 | 0.004 | 0.002 | 0.032 | 0.012 |
| −yz | −0.011 | 0.013 | −0.023 | −0.052 | −0.003 | −0.002 | 0.032 | 0.011 |
| +xz | 0.003 | −0.001 | −0.005 | 0.003 | 0.045 | 0.008 | 0.028 | 0.016 |
| −xz | −0.006 | −0.001 | 0.003 | −0.004 | −0.046 | −0.008 | 0.028 | 0.016 |
| +xy | 0.000 | −0.002 | 0.003 | 0.003 | 0.008 | 0.033 | 0.021 | 0.012 |
| −xy | −0.001 | 0.000 | −0.004 | −0.002 | −0.008 | −0.033 | 0.021 | 0.012 |

Each column of the stiffness is the difference between two such stresses over 0.012. So C₁₁ = (0.143 − (−0.157))/0.012 = 25.0 GPa. Making the matrix symmetric and giving it the relaxed structure's symmetry changes no entry by more than 0.1 GPa.

| C (GPa) | xx | yy | zz | yz | xz | xy |
| --- | --- | --- | --- | --- | --- | --- |
| xx | 25.0 | 5.1 | 8.1 | 1.7 | 0.7 | 0.1 |
| yy | 5.1 | 22.2 | 8.7 | −2.3 | 0.0 | −0.1 |
| zz | 8.1 | 8.7 | 25.2 | 3.6 | −0.7 | 0.6 |
| yz | 1.7 | −2.3 | 3.6 | 8.7 | 0.6 | 0.4 |
| xz | 0.7 | 0.0 | −0.7 | 0.6 | 7.6 | 1.3 |
| xy | 0.1 | −0.1 | 0.6 | 0.4 | 1.3 | 5.5 |

Its least eigenvalue is 4.8 GPa, so it resists every strain. Its inverse is the compliance S, and one over the sum of S's upper left nine entries is the static bulk modulus under even pressure, 12.7 GPa.

#### Grüneisen parameters

The force constants were calculated again in each of the twelve strained cells. A mode with eigenvector e and angular frequency ω then has γᵢ = −⟨e|∂D/∂εᵢ|e⟩/(2ω²) = −∂ln ω/∂εᵢ, where D is the dynamical matrix, and its volume parameter is the mean of γ along x, y and z. The optical modes at Γ are these. Modes within 0.005 THz share their mean. No separate long-range electric term is added to the phonons, so the splitting of longitudinal from transverse optical modes is missing at Γ and rough near it.

| Mode | THz | Mostly | γ xx | γ yy | γ zz | γ volume |
| --- | --- | --- | --- | --- | --- | --- |
| 4 | 0.53 | Br 68% | 2.23 | 8.19 | 2.19 | 4.20 |
| 5 | 0.55 | Br 70% | 5.34 | 3.08 | 3.02 | 3.81 |
| 6 | 0.56 | Br 68% | 1.86 | 6.97 | 3.01 | 3.95 |
| 7 | 0.60 | Br 71% | 4.65 | 2.56 | 3.45 | 3.55 |
| 8 | 0.62 | Br 69% | 3.43 | 1.79 | 5.87 | 3.70 |
| 9 | 0.68 | Br 74% | 1.81 | 2.28 | 5.03 | 3.04 |
| 10 | 0.73 | Br 73% | 4.25 | 4.25 | 2.33 | 3.61 |
| 11 | 0.74 | Br 71% | 4.22 | 4.59 | 3.16 | 3.99 |
| 12 | 0.85 | Br 71% | 3.91 | 2.76 | 4.24 | 3.64 |
| 13 | 0.89 | Br 72% | 2.94 | 3.38 | 6.23 | 4.18 |
| 14 | 0.91 | Br 69% | 3.49 | 3.02 | 5.42 | 3.98 |
| 15 | 0.92 | Br 72% | 3.94 | 2.82 | 4.37 | 3.71 |
| 16 | 0.99 | Br 81% | 2.04 | 5.64 | 3.90 | 3.86 |
| 17 | 1.04 | Br 65% | 1.62 | 4.19 | 2.21 | 2.67 |
| 18 | 1.05 | Br 75% | 2.22 | 5.68 | 3.00 | 3.63 |
| 19 | 1.09 | Br 68% | 1.88 | 3.56 | 3.44 | 2.96 |
| 20 | 1.11 | Br 82% | 1.89 | 3.74 | 3.08 | 2.90 |
| 21 | 1.14 | Br 86% | 2.12 | 4.00 | 2.78 | 2.97 |
| 22 | 1.16 | Br 78% | 1.86 | 3.78 | 3.46 | 3.03 |
| 23 | 1.16 | Br 76% | 1.86 | 3.78 | 3.46 | 3.03 |
| 24 | 1.18 | Br 84% | 2.69 | 4.71 | 3.23 | 3.54 |
| 25 | 1.23 | Br 95% | 2.80 | 3.47 | 3.60 | 3.29 |
| 26 | 1.27 | Br 86% | 2.39 | 1.97 | 3.15 | 2.51 |
| 27 | 1.30 | Br 88% | 2.32 | 3.16 | 2.67 | 2.72 |
| 28 | 1.36 | Br 97% | 2.57 | 2.77 | 2.71 | 2.68 |
| 29 | 1.37 | Br 92% | 2.81 | 1.22 | 1.69 | 1.91 |
| 30 | 1.42 | Br 82% | 1.35 | 1.58 | 2.08 | 1.67 |
| 31 | 1.42 | Br 87% | 2.43 | 1.30 | 2.05 | 1.93 |
| 32 | 1.46 | Br 87% | 2.26 | 1.86 | 2.40 | 2.17 |
| 33 | 1.49 | Br 95% | 2.99 | 1.83 | 2.62 | 2.48 |
| 34 | 1.51 | Br 96% | 2.82 | 1.93 | 2.64 | 2.46 |
| 35 | 1.52 | Br 95% | 2.48 | 2.10 | 2.48 | 2.35 |
| 36 | 1.61 | Br 95% | 2.13 | 2.00 | 2.94 | 2.36 |
| 37 | 1.63 | Br 98% | 2.03 | 2.36 | 2.74 | 2.38 |
| 38 | 1.64 | Br 96% | 2.03 | 2.36 | 2.74 | 2.38 |
| 39 | 1.65 | Br 97% | 2.29 | 2.30 | 2.48 | 2.36 |
| 40 | 1.68 | Br 98% | 1.84 | 1.76 | 2.68 | 2.09 |
| 41 | 1.71 | Br 95% | 2.07 | 1.59 | 2.91 | 2.19 |
| 42 | 1.80 | Br 90% | 1.50 | 1.64 | 1.43 | 1.52 |
| 43 | 1.81 | Br 91% | 1.50 | 1.64 | 1.43 | 1.52 |
| 44 | 1.84 | Br 94% | 1.66 | 1.67 | 1.75 | 1.69 |
| 45 | 1.87 | Br 90% | 1.61 | 1.91 | 1.94 | 1.82 |
| 46 | 1.91 | Br 84% | 1.10 | 1.90 | 1.97 | 1.66 |
| 47 | 2.01 | Br 85% | 1.50 | 0.84 | 0.71 | 1.01 |
| 48 | 2.05 | Br 83% | 1.28 | 0.92 | 0.60 | 0.93 |
| 49 | 2.07 | Br 80% | 0.78 | 0.90 | 1.98 | 1.22 |
| 50 | 2.08 | Br 79% | 0.73 | 0.87 | 1.87 | 1.16 |
| 51 | 2.19 | Br 91% | 0.91 | 0.94 | 1.21 | 1.02 |
| 52 | 2.20 | Br 90% | 0.91 | 0.94 | 1.21 | 1.02 |
| 53 | 2.23 | Br 83% | 0.84 | 0.80 | 1.04 | 0.89 |
| 54 | 2.26 | Br 76% | 1.03 | 0.60 | 0.55 | 0.72 |
| 55 | 2.27 | Br 78% | 0.90 | 0.86 | 0.99 | 0.92 |
| 56 | 2.27 | Br 76% | 1.04 | 0.76 | 0.82 | 0.87 |
| 57 | 2.30 | Br 89% | 0.90 | 0.97 | 1.08 | 0.99 |
| 58 | 2.30 | Br 74% | 0.90 | 0.97 | 1.08 | 0.99 |
| 59 | 2.40 | Br 96% | 1.42 | 1.09 | 1.09 | 1.20 |
| 60 | 2.42 | Br 97% | 1.40 | 1.08 | 1.20 | 1.23 |
| 61 | 2.45 | Br 96% | 1.25 | 0.87 | 1.28 | 1.13 |
| 62 | 2.47 | Br 97% | 1.41 | 1.16 | 1.02 | 1.20 |
| 63 | 2.48 | Br 78% | 0.59 | 0.41 | 0.71 | 0.57 |
| 64 | 2.49 | Br 82% | 0.72 | 0.64 | 0.71 | 0.69 |
| 65 | 2.57 | Br 94% | 0.77 | 0.64 | 0.59 | 0.67 |
| 66 | 2.60 | Br 89% | 0.85 | 0.61 | 1.18 | 0.88 |
| 67 | 2.63 | Br 89% | 0.44 | 0.35 | 1.13 | 0.64 |
| 68 | 2.65 | Br 87% | 0.71 | 0.68 | 0.95 | 0.78 |
| 69 | 2.66 | Br 90% | 0.76 | 0.77 | 1.21 | 0.91 |
| 70 | 2.66 | Br 85% | 0.43 | 0.55 | 1.07 | 0.69 |
| 71 | 2.67 | Br 76% | 0.45 | 0.66 | 0.98 | 0.70 |
| 72 | 2.70 | Br 74% | 0.49 | 0.68 | 0.85 | 0.67 |
| 73 | 2.73 | Br 83% | 1.19 | 0.82 | 0.81 | 0.94 |
| 74 | 2.75 | Br 89% | 1.26 | 0.86 | 0.87 | 1.00 |
| 75 | 2.85 | Br 85% | 0.37 | 0.46 | 0.59 | 0.47 |
| 76 | 2.88 | Br 82% | 0.37 | 0.73 | 0.56 | 0.55 |
| 77 | 3.02 | Br 80% | 0.21 | 0.50 | 0.30 | 0.34 |
| 78 | 3.03 | Br 74% | 0.21 | 0.50 | 0.30 | 0.34 |
| 79 | 3.04 | Br 82% | 0.33 | 0.57 | 0.46 | 0.45 |
| 80 | 3.07 | Br 86% | 0.41 | 0.85 | 0.58 | 0.61 |
| 81 | 3.18 | Br 74% | 0.02 | 0.31 | 0.25 | 0.19 |
| 82 | 3.20 | Br 84% | 0.16 | 0.53 | 0.10 | 0.26 |
| 83 | 3.25 | Br 90% | 0.32 | 0.33 | 0.21 | 0.29 |
| 84 | 3.27 | Br 80% | 0.36 | 0.24 | 0.19 | 0.26 |
| 85 | 3.27 | Br 84% | 0.36 | 0.24 | 0.19 | 0.26 |
| 86 | 3.29 | Br 84% | 0.19 | 0.26 | 0.06 | 0.17 |
| 87 | 3.31 | Br 84% | 0.27 | 0.22 | 0.25 | 0.25 |
| 88 | 3.32 | Br 85% | 0.45 | 0.27 | 0.33 | 0.35 |
| 89 | 3.35 | Br 88% | 0.32 | 0.44 | 0.40 | 0.39 |
| 90 | 3.35 | Br 90% | 0.32 | 0.44 | 0.40 | 0.39 |
| 91 | 3.38 | Br 95% | 0.21 | 0.41 | 0.46 | 0.36 |
| 92 | 3.39 | Br 79% | 0.40 | 0.19 | 0.22 | 0.27 |
| 93 | 3.40 | Br 94% | 0.29 | 0.45 | 0.55 | 0.43 |
| 94 | 3.42 | Br 66% | 0.07 | 0.21 | 0.20 | 0.16 |
| 95 | 3.44 | Br 78% | 0.45 | 0.31 | 0.45 | 0.40 |
| 96 | 3.44 | Br 95% | 0.45 | 0.31 | 0.45 | 0.40 |
| 97 | 3.46 | Br 73% | 0.18 | 0.47 | 0.34 | 0.33 |
| 98 | 3.50 | Br 99% | 0.65 | 0.67 | 0.59 | 0.63 |
| 99 | 3.61 | Br 90% | 0.42 | 0.68 | 1.25 | 0.78 |
| 100 | 3.61 | Br 90% | 0.45 | 0.53 | 1.19 | 0.72 |
| 101 | 3.73 | Br 99% | 0.64 | 0.26 | 0.52 | 0.47 |
| 102 | 3.78 | Br 98% | 0.61 | 0.52 | 0.61 | 0.58 |
| 103 | 3.79 | Br 78% | 0.27 | 0.48 | 0.86 | 0.54 |
| 104 | 3.83 | Br 81% | 0.24 | 0.45 | 0.62 | 0.44 |
| 105 | 3.87 | Br 89% | 0.30 | 0.44 | 0.60 | 0.44 |
| 106 | 3.87 | Br 95% | 0.24 | 0.32 | 0.56 | 0.37 |
| 107 | 3.89 | Br 82% | 0.29 | 0.74 | 0.80 | 0.61 |
| 108 | 3.94 | Br 84% | 0.27 | 0.82 | 0.83 | 0.64 |
| 109 | 4.14 | Br 98% | 0.22 | 0.63 | 0.76 | 0.54 |
| 110 | 4.17 | Br 98% | 0.22 | 0.59 | 0.73 | 0.51 |
| 111 | 4.43 | Br 86% | 0.32 | 0.48 | 0.65 | 0.48 |
| 112 | 4.47 | Br 88% | 0.27 | 0.53 | 0.61 | 0.47 |
| 113 | 4.49 | Br 89% | 0.24 | 0.40 | 0.63 | 0.42 |
| 114 | 4.52 | Br 87% | 0.26 | 0.45 | 0.61 | 0.44 |
| 115 | 4.60 | Br 99% | 0.16 | 0.22 | 0.72 | 0.37 |
| 116 | 4.62 | Br 99% | 0.20 | 0.16 | 0.84 | 0.40 |
| 117 | 4.65 | Br 92% | 0.53 | 0.47 | 0.68 | 0.56 |
| 118 | 4.68 | Br 92% | 0.51 | 0.50 | 0.61 | 0.54 |
| 119 | 4.81 | Br 98% | 0.63 | 0.16 | 0.11 | 0.30 |
| 120 | 4.83 | Br 97% | 0.70 | 0.35 | 0.11 | 0.39 |
| 121 | 4.87 | Br 93% | 0.37 | 0.10 | 0.64 | 0.37 |
| 122 | 4.97 | Br 93% | 0.34 | 0.21 | 0.56 | 0.37 |
| 123 | 5.03 | Br 94% | 0.19 | 0.28 | 0.44 | 0.31 |
| 124 | 5.03 | Br 82% | 0.45 | 0.31 | 0.76 | 0.51 |
| 125 | 5.07 | Br 96% | 0.14 | 0.31 | 0.40 | 0.28 |
| 126 | 5.09 | Br 79% | 0.56 | 0.47 | 0.73 | 0.59 |
| 127 | 5.14 | Br 94% | 0.62 | 0.28 | 0.19 | 0.36 |
| 128 | 5.22 | Br 94% | 0.68 | 0.46 | 0.17 | 0.43 |
| 129 | 5.49 | Br 74% | 0.45 | 0.33 | 0.50 | 0.43 |
| 130 | 5.54 | Br 69% | 0.83 | 0.34 | 0.25 | 0.47 |
| 131 | 5.56 | Br 67% | 0.80 | 0.46 | 0.15 | 0.47 |
| 132 | 5.62 | Br 72% | 0.45 | 0.44 | 0.40 | 0.43 |
| 133 | 6.41 | Se 55% | 0.37 | 0.02 | 0.30 | 0.23 |
| 134 | 6.50 | Br 56% | 0.32 | 0.13 | 0.12 | 0.19 |
| 135 | 6.58 | Br 71% | 0.28 | 0.14 | 0.14 | 0.19 |
| 136 | 6.63 | Br 81% | 0.26 | 0.14 | 0.15 | 0.18 |
| 137 | 6.65 | Br 89% | 0.27 | 0.07 | 0.08 | 0.14 |
| 138 | 6.68 | Br 90% | 0.32 | 0.14 | 0.11 | 0.19 |
| 139 | 6.70 | Br 89% | 0.31 | 0.09 | 0.07 | 0.15 |
| 140 | 6.73 | Br 88% | 0.28 | 0.11 | 0.06 | 0.15 |
| 141 | 6.93 | Br 62% | 0.23 | 0.04 | −0.21 | 0.02 |
| 142 | 6.96 | Br 62% | 0.23 | 0.06 | −0.18 | 0.04 |
| 143 | 7.19 | Br 60% | 0.19 | −0.03 | −0.15 | 0.00 |
| 144 | 7.24 | Br 61% | 0.19 | 0.07 | −0.10 | 0.05 |
| 145 | 7.33 | Br 62% | 0.17 | −0.02 | −0.07 | 0.03 |
| 146 | 7.41 | Br 61% | 0.15 | 0.09 | −0.03 | 0.07 |
| 147 | 7.45 | Br 63% | 0.05 | 0.08 | 0.19 | 0.11 |
| 148 | 7.48 | Br 69% | 0.07 | 0.14 | 0.18 | 0.13 |
| 149 | 7.55 | Br 71% | 0.08 | 0.15 | 0.27 | 0.17 |
| 150 | 7.57 | Br 56% | 0.12 | 0.06 | 0.21 | 0.13 |
| 151 | 7.62 | Br 62% | 0.12 | 0.06 | 0.25 | 0.14 |
| 152 | 7.69 | Br 71% | 0.11 | 0.14 | 0.30 | 0.18 |
| 153 | 7.71 | Br 73% | 0.14 | 0.16 | 0.28 | 0.19 |
| 154 | 7.76 | Br 74% | 0.13 | 0.16 | 0.27 | 0.19 |
| 155 | 7.89 | Br 65% | 0.09 | 0.15 | 0.28 | 0.18 |
| 156 | 7.96 | Br 66% | 0.12 | 0.25 | 0.16 | 0.18 |
| 157 | 8.01 | Br 70% | 0.14 | 0.26 | 0.20 | 0.20 |
| 158 | 8.02 | Br 64% | 0.14 | 0.21 | 0.18 | 0.18 |
| 159 | 8.05 | Br 57% | 0.16 | 0.17 | 0.20 | 0.18 |
| 160 | 8.09 | Br 64% | 0.13 | 0.22 | 0.20 | 0.19 |
| 161 | 8.14 | Br 66% | 0.16 | 0.21 | 0.25 | 0.21 |
| 162 | 8.46 | Br 57% | 0.23 | 0.11 | 0.27 | 0.21 |

Over the whole mesh, with the branches numbered by frequency at each wave vector:

| Branch | Range (THz) | Mean γ | Its standard deviation | Heat capacity at 300 K (k) | Mostly |
| --- | --- | --- | --- | --- | --- |
| 1 | 0.07 to 0.72 | 4.74 | 1.47 | 0.972 | Br 69% |
| 2 | 0.13 to 0.75 | 3.98 | 0.60 | 0.999 | Br 70% |
| 3 | 0.17 to 0.78 | 3.91 | 0.42 | 0.999 | Br 70% |
| 4 | 0.39 to 0.82 | 3.77 | 0.38 | 0.999 | Br 70% |
| 5 | 0.43 to 0.85 | 3.74 | 0.29 | 0.999 | Br 70% |
| 6 | 0.51 to 0.86 | 3.75 | 0.28 | 0.999 | Br 72% |
| 7 | 0.53 to 0.88 | 3.71 | 0.28 | 0.999 | Br 73% |
| 8 | 0.60 to 0.90 | 3.65 | 0.23 | 0.999 | Br 73% |
| 9 | 0.65 to 0.93 | 3.60 | 0.25 | 0.999 | Br 73% |
| 10 | 0.70 to 0.96 | 3.54 | 0.24 | 0.998 | Br 74% |
| 11 | 0.71 to 0.98 | 3.56 | 0.26 | 0.998 | Br 74% |
| 12 | 0.77 to 1.00 | 3.55 | 0.24 | 0.998 | Br 73% |
| 13 | 0.82 to 1.02 | 3.59 | 0.29 | 0.998 | Br 73% |
| 14 | 0.85 to 1.03 | 3.49 | 0.26 | 0.998 | Br 73% |
| 15 | 0.89 to 1.07 | 3.45 | 0.28 | 0.998 | Br 72% |
| 16 | 0.92 to 1.10 | 3.36 | 0.33 | 0.998 | Br 72% |
| 17 | 0.94 to 1.11 | 3.25 | 0.24 | 0.998 | Br 72% |
| 18 | 1.00 to 1.12 | 3.26 | 0.21 | 0.998 | Br 74% |
| 19 | 1.05 to 1.15 | 3.19 | 0.22 | 0.997 | Br 74% |
| 20 | 1.08 to 1.17 | 3.20 | 0.17 | 0.997 | Br 77% |
| 21 | 1.12 to 1.19 | 3.07 | 0.17 | 0.997 | Br 80% |
| 22 | 1.13 to 1.21 | 3.09 | 0.17 | 0.997 | Br 83% |
| 23 | 1.16 to 1.23 | 2.97 | 0.17 | 0.997 | Br 84% |
| 24 | 1.19 to 1.25 | 2.91 | 0.17 | 0.997 | Br 84% |
| 25 | 1.22 to 1.28 | 2.91 | 0.18 | 0.997 | Br 87% |
| 26 | 1.25 to 1.32 | 2.49 | 0.27 | 0.996 | Br 86% |
| 27 | 1.28 to 1.35 | 2.35 | 0.27 | 0.996 | Br 87% |
| 28 | 1.31 to 1.37 | 2.39 | 0.23 | 0.996 | Br 90% |
| 29 | 1.34 to 1.40 | 2.14 | 0.22 | 0.996 | Br 90% |
| 30 | 1.36 to 1.44 | 2.16 | 0.22 | 0.996 | Br 88% |
| 31 | 1.38 to 1.45 | 2.16 | 0.20 | 0.996 | Br 89% |
| 32 | 1.40 to 1.48 | 2.27 | 0.17 | 0.996 | Br 91% |
| 33 | 1.46 to 1.53 | 2.27 | 0.16 | 0.995 | Br 92% |
| 34 | 1.49 to 1.58 | 2.20 | 0.20 | 0.995 | Br 92% |
| 35 | 1.52 to 1.59 | 2.22 | 0.21 | 0.995 | Br 93% |
| 36 | 1.56 to 1.61 | 2.18 | 0.21 | 0.995 | Br 93% |
| 37 | 1.58 to 1.63 | 2.22 | 0.18 | 0.995 | Br 92% |
| 38 | 1.59 to 1.66 | 2.22 | 0.19 | 0.994 | Br 92% |
| 39 | 1.65 to 1.71 | 2.18 | 0.11 | 0.994 | Br 95% |
| 40 | 1.68 to 1.74 | 2.05 | 0.11 | 0.994 | Br 94% |
| 41 | 1.70 to 1.75 | 2.17 | 0.08 | 0.994 | Br 94% |
| 42 | 1.77 to 1.82 | 1.65 | 0.14 | 0.993 | Br 90% |
| 43 | 1.80 to 1.85 | 1.55 | 0.21 | 0.993 | Br 88% |
| 44 | 1.82 to 1.87 | 1.67 | 0.21 | 0.993 | Br 90% |
| 45 | 1.85 to 1.92 | 1.46 | 0.20 | 0.992 | Br 87% |
| 46 | 1.90 to 1.95 | 1.34 | 0.15 | 0.992 | Br 83% |
| 47 | 1.94 to 2.01 | 1.03 | 0.08 | 0.992 | Br 83% |
| 48 | 1.99 to 2.06 | 1.05 | 0.09 | 0.991 | Br 83% |
| 49 | 2.05 to 2.08 | 1.17 | 0.05 | 0.991 | Br 80% |
| 50 | 2.07 to 2.10 | 1.14 | 0.05 | 0.991 | Br 79% |
| 51 | 2.09 to 2.20 | 1.00 | 0.04 | 0.990 | Br 90% |
| 52 | 2.12 to 2.22 | 0.99 | 0.05 | 0.990 | Br 91% |
| 53 | 2.16 to 2.25 | 0.93 | 0.12 | 0.990 | Br 83% |
| 54 | 2.19 to 2.26 | 0.97 | 0.13 | 0.990 | Br 83% |
| 55 | 2.24 to 2.29 | 0.87 | 0.05 | 0.989 | Br 80% |
| 56 | 2.26 to 2.30 | 0.89 | 0.05 | 0.989 | Br 83% |
| 57 | 2.28 to 2.32 | 0.91 | 0.05 | 0.989 | Br 82% |
| 58 | 2.30 to 2.34 | 0.97 | 0.04 | 0.989 | Br 87% |
| 59 | 2.33 to 2.41 | 1.03 | 0.06 | 0.988 | Br 93% |
| 60 | 2.35 to 2.42 | 1.08 | 0.07 | 0.988 | Br 93% |
| 61 | 2.38 to 2.46 | 1.05 | 0.09 | 0.988 | Br 93% |
| 62 | 2.41 to 2.48 | 1.00 | 0.09 | 0.987 | Br 89% |
| 63 | 2.45 to 2.49 | 0.63 | 0.09 | 0.987 | Br 83% |
| 64 | 2.46 to 2.50 | 0.68 | 0.11 | 0.987 | Br 82% |
| 65 | 2.47 to 2.58 | 0.73 | 0.07 | 0.987 | Br 88% |
| 66 | 2.50 to 2.60 | 0.80 | 0.05 | 0.986 | Br 87% |
| 67 | 2.51 to 2.63 | 0.81 | 0.10 | 0.986 | Br 88% |
| 68 | 2.53 to 2.65 | 0.88 | 0.08 | 0.986 | Br 89% |
| 69 | 2.56 to 2.66 | 0.83 | 0.10 | 0.986 | Br 92% |
| 70 | 2.64 to 2.68 | 0.86 | 0.06 | 0.985 | Br 92% |
| 71 | 2.68 to 2.70 | 0.71 | 0.08 | 0.985 | Br 77% |
| 72 | 2.70 to 2.72 | 0.70 | 0.05 | 0.985 | Br 76% |
| 73 | 2.72 to 2.75 | 0.76 | 0.10 | 0.984 | Br 80% |
| 74 | 2.75 to 2.78 | 0.77 | 0.13 | 0.984 | Br 79% |
| 75 | 2.86 to 2.88 | 0.54 | 0.03 | 0.983 | Br 86% |
| 76 | 2.88 to 2.92 | 0.61 | 0.04 | 0.982 | Br 84% |
| 77 | 3.01 to 3.03 | 0.32 | 0.04 | 0.981 | Br 77% |
| 78 | 3.02 to 3.05 | 0.35 | 0.05 | 0.981 | Br 78% |
| 79 | 3.03 to 3.08 | 0.42 | 0.06 | 0.980 | Br 85% |
| 80 | 3.06 to 3.12 | 0.42 | 0.07 | 0.980 | Br 87% |
| 81 | 3.15 to 3.18 | 0.23 | 0.03 | 0.979 | Br 85% |
| 82 | 3.18 to 3.21 | 0.27 | 0.04 | 0.979 | Br 86% |
| 83 | 3.19 to 3.26 | 0.35 | 0.03 | 0.978 | Br 90% |
| 84 | 3.22 to 3.27 | 0.32 | 0.07 | 0.978 | Br 84% |
| 85 | 3.23 to 3.28 | 0.30 | 0.04 | 0.978 | Br 80% |
| 86 | 3.26 to 3.30 | 0.27 | 0.04 | 0.977 | Br 77% |
| 87 | 3.28 to 3.32 | 0.26 | 0.06 | 0.977 | Br 85% |
| 88 | 3.29 to 3.33 | 0.26 | 0.04 | 0.977 | Br 86% |
| 89 | 3.33 to 3.35 | 0.31 | 0.03 | 0.977 | Br 88% |
| 90 | 3.34 to 3.37 | 0.35 | 0.04 | 0.976 | Br 89% |
| 91 | 3.36 to 3.40 | 0.35 | 0.04 | 0.976 | Br 89% |
| 92 | 3.38 to 3.41 | 0.35 | 0.04 | 0.976 | Br 88% |
| 93 | 3.39 to 3.42 | 0.36 | 0.06 | 0.976 | Br 88% |
| 94 | 3.40 to 3.43 | 0.32 | 0.07 | 0.975 | Br 82% |
| 95 | 3.42 to 3.45 | 0.38 | 0.06 | 0.975 | Br 86% |
| 96 | 3.44 to 3.47 | 0.41 | 0.09 | 0.975 | Br 86% |
| 97 | 3.45 to 3.49 | 0.32 | 0.10 | 0.975 | Br 75% |
| 98 | 3.46 to 3.50 | 0.39 | 0.16 | 0.975 | Br 78% |
| 99 | 3.53 to 3.61 | 0.75 | 0.02 | 0.973 | Br 91% |
| 100 | 3.58 to 3.66 | 0.75 | 0.02 | 0.973 | Br 91% |
| 101 | 3.65 to 3.75 | 0.42 | 0.06 | 0.971 | Br 99% |
| 102 | 3.68 to 3.78 | 0.49 | 0.06 | 0.971 | Br 99% |
| 103 | 3.81 to 3.86 | 0.57 | 0.03 | 0.969 | Br 80% |
| 104 | 3.83 to 3.87 | 0.53 | 0.09 | 0.969 | Br 86% |
| 105 | 3.86 to 3.89 | 0.41 | 0.03 | 0.969 | Br 94% |
| 106 | 3.87 to 3.91 | 0.48 | 0.05 | 0.968 | Br 93% |
| 107 | 3.88 to 4.13 | 0.59 | 0.04 | 0.966 | Br 85% |
| 108 | 3.94 to 4.16 | 0.59 | 0.03 | 0.966 | Br 86% |
| 109 | 4.14 to 4.20 | 0.54 | 0.02 | 0.964 | Br 96% |
| 110 | 4.17 to 4.23 | 0.53 | 0.02 | 0.963 | Br 95% |
| 111 | 4.39 to 4.45 | 0.47 | 0.01 | 0.959 | Br 87% |
| 112 | 4.42 to 4.49 | 0.45 | 0.01 | 0.959 | Br 87% |
| 113 | 4.44 to 4.53 | 0.46 | 0.02 | 0.958 | Br 87% |
| 114 | 4.47 to 4.60 | 0.46 | 0.03 | 0.958 | Br 88% |
| 115 | 4.49 to 4.61 | 0.43 | 0.04 | 0.957 | Br 94% |
| 116 | 4.52 to 4.63 | 0.44 | 0.03 | 0.956 | Br 94% |
| 117 | 4.60 to 4.66 | 0.44 | 0.07 | 0.956 | Br 96% |
| 118 | 4.62 to 4.70 | 0.47 | 0.05 | 0.955 | Br 96% |
| 119 | 4.72 to 4.81 | 0.34 | 0.02 | 0.953 | Br 96% |
| 120 | 4.75 to 4.85 | 0.37 | 0.02 | 0.952 | Br 95% |
| 121 | 4.81 to 4.90 | 0.35 | 0.02 | 0.952 | Br 97% |
| 122 | 4.85 to 5.01 | 0.38 | 0.02 | 0.950 | Br 96% |
| 123 | 5.03 to 5.10 | 0.31 | 0.03 | 0.947 | Br 95% |
| 124 | 5.03 to 5.13 | 0.40 | 0.08 | 0.946 | Br 90% |
| 125 | 5.07 to 5.15 | 0.41 | 0.08 | 0.946 | Br 91% |
| 126 | 5.09 to 5.18 | 0.47 | 0.05 | 0.945 | Br 88% |
| 127 | 5.14 to 5.24 | 0.47 | 0.04 | 0.945 | Br 85% |
| 128 | 5.20 to 5.29 | 0.48 | 0.04 | 0.943 | Br 84% |
| 129 | 5.33 to 5.51 | 0.45 | 0.03 | 0.940 | Br 74% |
| 130 | 5.40 to 5.56 | 0.47 | 0.01 | 0.938 | Br 74% |
| 131 | 5.57 to 5.67 | 0.43 | 0.03 | 0.935 | Br 67% |
| 132 | 5.60 to 5.77 | 0.42 | 0.02 | 0.934 | Br 67% |
| 133 | 6.42 to 6.58 | 0.16 | 0.03 | 0.914 | Br 71% |
| 134 | 6.51 to 6.63 | 0.16 | 0.02 | 0.912 | Br 77% |
| 135 | 6.57 to 6.66 | 0.16 | 0.01 | 0.911 | Br 80% |
| 136 | 6.61 to 6.70 | 0.17 | 0.01 | 0.910 | Br 83% |
| 137 | 6.65 to 6.71 | 0.17 | 0.01 | 0.910 | Br 86% |
| 138 | 6.68 to 6.73 | 0.17 | 0.01 | 0.909 | Br 86% |
| 139 | 6.70 to 6.79 | 0.18 | 0.02 | 0.909 | Br 67% |
| 140 | 6.72 to 6.97 | 0.19 | 0.02 | 0.905 | Br 52% |
| 141 | 6.90 to 7.20 | 0.02 | 0.01 | 0.900 | Br 60% |
| 142 | 6.97 to 7.25 | 0.05 | 0.01 | 0.898 | Br 61% |
| 143 | 7.21 to 7.43 | 0.05 | 0.03 | 0.893 | Br 60% |
| 144 | 7.25 to 7.45 | 0.07 | 0.03 | 0.892 | Br 60% |
| 145 | 7.30 to 7.49 | 0.08 | 0.03 | 0.890 | Br 61% |
| 146 | 7.38 to 7.54 | 0.10 | 0.02 | 0.889 | Br 61% |
| 147 | 7.44 to 7.58 | 0.12 | 0.02 | 0.888 | Br 63% |
| 148 | 7.48 to 7.61 | 0.14 | 0.01 | 0.887 | Br 67% |
| 149 | 7.53 to 7.63 | 0.14 | 0.01 | 0.886 | Br 65% |
| 150 | 7.57 to 7.67 | 0.14 | 0.01 | 0.885 | Br 66% |
| 151 | 7.62 to 7.72 | 0.16 | 0.01 | 0.883 | Br 67% |
| 152 | 7.67 to 7.76 | 0.17 | 0.01 | 0.882 | Br 68% |
| 153 | 7.71 to 7.79 | 0.17 | 0.01 | 0.881 | Br 68% |
| 154 | 7.74 to 7.88 | 0.17 | 0.01 | 0.880 | Br 67% |
| 155 | 7.81 to 7.95 | 0.16 | 0.01 | 0.878 | Br 64% |
| 156 | 7.85 to 8.00 | 0.17 | 0.01 | 0.876 | Br 66% |
| 157 | 7.92 to 8.04 | 0.18 | 0.01 | 0.875 | Br 67% |
| 158 | 7.94 to 8.09 | 0.19 | 0.01 | 0.874 | Br 67% |
| 159 | 8.01 to 8.19 | 0.19 | 0.01 | 0.872 | Br 67% |
| 160 | 8.04 to 8.24 | 0.18 | 0.02 | 0.871 | Br 62% |
| 161 | 8.08 to 8.46 | 0.18 | 0.02 | 0.868 | Br 59% |
| 162 | 8.24 to 8.51 | 0.18 | 0.02 | 0.864 | Br 59% |

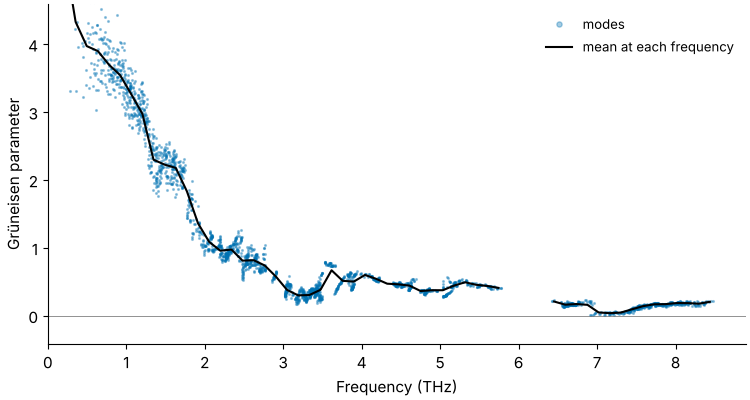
The volume Grüneisen parameters of 2,500 modes of S3 picked at random from the mesh, of which 14 lie outside the plot. A positive one softens as the crystal swells. Modes with a negative one hold 0.0% of the heat capacity at 300 K.

#### Expansion to first order

Warming at a fixed cell builds up a thermal pressure, positive in compression, whose slope with temperature is Σ c·γᵢ/V over the modes, where c is a mode's heat capacity. Letting the cell yield turns that into α = S·Σ c·γ/V. At 300 K, Cv = 2.8913 k per atom and V = 30.561 Å³ per atom, so Cv/V = 1.3062 MPa/K.

| Direction | γ, weighted by heat capacity | Thermal pressure's slope (MPa/K) | α (10⁻⁶/K) |
| --- | --- | --- | --- |
| xx | 1.148 | 1.500 | 39.25 |
| yy | 1.138 | 1.486 | 43.87 |
| zz | 1.223 | 1.597 | 36.04 |
| yz | 0.075 | 0.098 | 0.83 |
| xz | 0.012 | 0.016 | 3.97 |
| xy | −0.037 | −0.049 | −14.26 |

The first three add up to a volume coefficient of 119.2×10⁻⁶/K, and the shears are engineering strains. The tensor's principal values are 32.9, 37.1, 49.1×10⁻⁶/K. Zero-point motion alone swells the static cell by 0.52% in volume. The heat capacity at constant pressure adds T·V·α·C·α, which is 0.1212 k per atom at 300 K.

| T (K) | γ = αBV/Cv | α along a (10⁻⁶/K) | along b | along c | α volume | Volume over the static one (%) | Cp (J/(K mol of atoms)) |
| --- | --- | --- | --- | --- | --- | --- | --- |
| 30 | 2.294 | 25.41 | 28.33 | 19.84 | 72.53 | 0.629 | 7.436 |
| 40 | 1.974 | 29.21 | 33.10 | 24.02 | 85.25 | 0.708 | 10.173 |
| 50 | 1.770 | 31.60 | 36.20 | 26.81 | 93.57 | 0.798 | 12.476 |
| 75 | 1.491 | 34.90 | 40.40 | 30.73 | 105.09 | 1.048 | 16.688 |
| 100 | 1.357 | 36.57 | 42.36 | 32.63 | 110.67 | 1.318 | 19.368 |
| 125 | 1.285 | 37.52 | 43.42 | 33.69 | 113.75 | 1.599 | 21.104 |
| 150 | 1.241 | 38.11 | 44.04 | 34.33 | 115.61 | 1.886 | 22.269 |
| 200 | 1.195 | 38.75 | 44.70 | 35.02 | 117.61 | 2.470 | 23.685 |
| 250 | 1.173 | 39.07 | 45.03 | 35.37 | 118.61 | 3.061 | 24.503 |
| 300 | 1.160 | 39.25 | 45.21 | 35.56 | 119.16 | 3.655 | 25.047 |
| 350 | 1.152 | 39.36 | 45.32 | 35.68 | 119.51 | 4.252 | 25.452 |
| 400 | 1.147 | 39.44 | 45.40 | 35.76 | 119.73 | 4.850 | 25.778 |
| 450 | 1.144 | 39.49 | 45.45 | 35.82 | 119.89 | 5.449 | 26.058 |

Under 30 K the mesh is too coarse for the few modes that count. By 500 K the strain from warming has passed 1.7% in the mean or 3% in one direction, and a theory of first order gives no value.

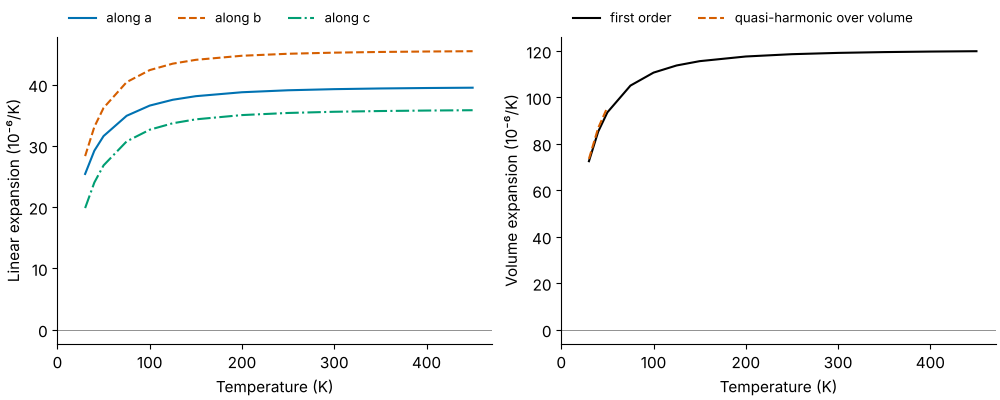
The coefficients of thermal expansion of S3, along the conventional cell's axes to first order (left) and of its volume (right). The first-order curves end before the strain from warming passes 1.7% in the mean or 3% in one direction. The quasi-harmonic curve ends where its least free energy leaves the volumes in the fit, or at 1,000 K.

#### The quasi-harmonic approximation over volume

At each of these volumes the cell's shape and the atoms were relaxed in the static potential, and the phonons were calculated again. Energies are in meV per atom, the static one being measured from the static minimum.

| Change (%) | Volume (Å³/atom) | Static energy | Static pressure (GPa) | Lowest mode (THz) | Mean (THz) | Phonons' free energy at 0 K | 300 K | 600 K | 900 K | In the fit |
| --- | --- | --- | --- | --- | --- | --- | --- | --- | --- | --- |
| −3.5 | 29.491 | 1.67 | 0.532 | 0.10 | 3.654 | 22.67 | −56.05 | −221.86 | −427.75 | yes |
| −2.0 | 29.950 | 0.52 | 0.282 | 0.09 | 3.619 | 22.45 | −57.41 | −224.55 | −431.78 | yes |
| −1.0 | 30.255 | 0.13 | 0.134 | 0.08 | 3.597 | 22.32 | −58.32 | −226.34 | −434.46 | yes |
| 0.0 | 30.561 | 0.00 | 0.000 | 0.07 | 3.576 | 22.18 | −59.17 | −228.02 | −436.96 | yes |
| 1.0 | 30.866 | 0.12 | −0.121 | 0.06 | 3.556 | 22.06 | −60.04 | −229.74 | −439.53 | yes |
| 2.0 | 31.172 | 0.45 | −0.230 | 0.02 | 3.538 | 21.95 | −60.88 | −231.40 | −442.01 | no |
| 3.5 | 31.630 | 1.32 | −0.373 | 0.07i | 3.512 | 21.79 | −62.10 | −233.83 | −445.65 | no |
| 5.0 | 32.089 | 2.57 | −0.495 | 0.10i | 3.488 | 21.64 | −63.32 | −236.24 | −449.26 | no |
| 7.0 | 32.700 | 4.72 | −0.627 | 0.13i | 3.459 | 21.46 | −64.79 | −239.12 | −453.52 | no |
| 9.5 | 33.464 | 8.02 | −0.751 | 0.15i | 3.427 | 21.26 | −66.62 | −242.70 | −458.85 | no |

Modes that are imaginary or under 0.1 THz are left out of the sums, and take their entropy with them. So the fit uses the longest run of volumes round the static one in which a real lowest mode keeps a third of its frequency, the share that is left out changes by under 0.05%, the cell relaxed, and the results lie on smooth curves.

The static energy is fitted by a third-order Birch–Murnaghan curve, which gives the calculated pressures within 0.01 GPa, and the phonons' free energy by a parabola, which misses it at 300 K by at most 0.010 meV per atom. Their sum F is least at the equilibrium volume. There B = V·∂²F/∂V², α = (∂s/∂V)/B with s the entropy, and Cp = Cv + T·V·B·α².

| T (K) | Volume (Å³/atom) | B (GPa) | α volume (10⁻⁶/K) | The same to first order | Cp (J/(K mol of atoms)) |
| --- | --- | --- | --- | --- | --- |
| 0 | 30.7213 | 12.5 | 0.0 | 0.0 | 0.000 |
| 50 | 30.8066 | 12.1 | 95.8 | 93.6 | 12.537 |

By 75 K the least free energy has left the volumes in the fit, and no value is given.

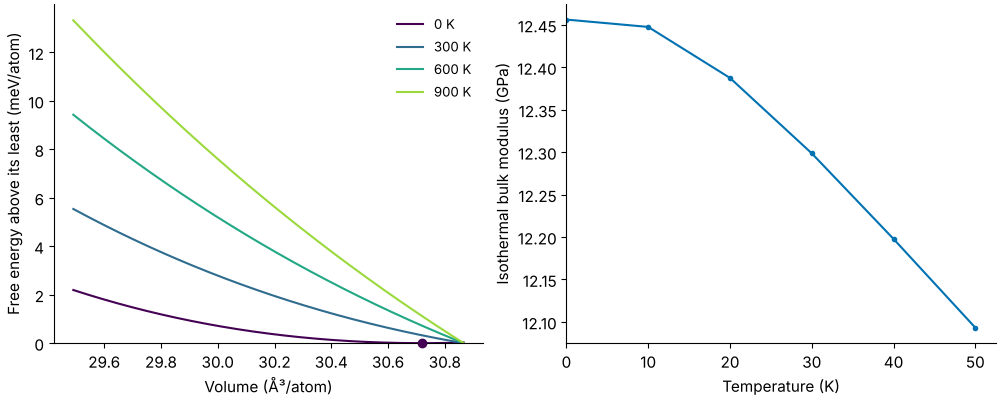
The fitted quasi-harmonic free energy of S3 against volume, each curve measured from its own lowest value, with a dot on each minimum that lies inside the range (left). The bulk modulus is the curvature at the minimum (right).

#### Error bars

The first-order calculation was repeated with a supercell of 648 atoms, a mesh of 10×4×4 and strains of ±1.0%. Its lowest mode is 0.07i THz. At 300 K the two runs give the following.

| Run | α along a (10⁻⁶/K) | along b | along c | α volume | γ = αBV/Cv | Static B (GPa) | Cp (J/(K mol of atoms)) | Entropy (J/(K mol of atoms)) |
| --- | --- | --- | --- | --- | --- | --- | --- | --- |
| Main | 39.25 | 45.21 | 35.56 | 119.16 | 1.16 | 12.71 | 25.05 | 44.90 |
| Repeated | 38.55 | 44.82 | 35.65 | 118.21 | 1.15 | 12.75 | 25.03 | 44.89 |

| Value | Source | Arithmetic | Change |
| --- | --- | --- | --- |
| Volume expansion, first order (10⁻⁶/K) | supercell, mesh and strain | 118.21 − 119.16 | −0.95 |
| Grüneisen parameter, αBV/Cv | supercell, mesh and strain | 1.15 − 1.16 | −0.01 |
| Cp (J/(K mol of atoms)) | supercell, mesh and strain | 25.03 − 25.05 | −0.02 |
| Cp (J/(K mol of atoms)) | the expansion's bar | 2 × 0.95/119.16 × 1.01, which is Cp − Cv | 0.02 |
| Vibrational entropy (J/(K mol of atoms)) | supercell, mesh and strain | 44.89 − 44.90 | −0.01 |
| Static bulk modulus (GPa) | supercell, mesh and strain | 12.75 − 12.71 | 0.04 |

A value's bar is the root of the sum of the squares of its changes, and at least one in the last place that is printed.

### The polymorph's values

| At 300 K | Value | Error bar | The bar covers |
| --- | --- | --- | --- |
| Volume expansion, first order (10⁻⁶/K) | 119.2 | ±0.9 | supercell, mesh and strain |
| Grüneisen parameter, αBV/Cv | 1.16 | ±0.01 | supercell, mesh and strain |
| Cp (J/(K mol of atoms)) | 25.05 | ±0.03 | supercell, mesh and strain; the expansion's bar |
| Vibrational entropy (J/(K mol of atoms)) | 44.90 | ±0.01 | supercell, mesh and strain |
| Static bulk modulus (GPa) | 12.7 | ±0.1 | supercell, mesh and strain |
| Cp (J/(g K)) | 0.265 | ±0.001 | supercell, mesh and strain; the expansion's bar |
| Debye temperature of the hot limit, from the mean square frequency (K) | 261 | not calculated | nothing |

The linear expansion of S3 at 300 K, to first order and in 10⁻⁶/K, is:

| Run | Along a | Along b | Along c | Least principal value | Middle | Greatest |
| --- | --- | --- | --- | --- | --- | --- |
| Main | 39.3 | 45.2 | 35.6 | 32.9 | 37.1 | 49.1 |
| Repeated with other settings | 38.6 | 44.8 | 35.7 | 32.4 | 37.1 | 48.7 |

As a test, six supercells were drawn from the harmonic phonons' own distribution of displacements, with zero-point motion. This is the rms force that the harmonic constants miss in them, as a share of the whole, at the first of 100, 300 and 600 K where it passes 40%. The test's supercell is smaller than the phonons', and has harmonic constants of its own. A large share need not shift an element's mean frequency much.

| T (K) | All atoms of S3 | Se | Br | Lu | Ta |
| --- | --- | --- | --- | --- | --- |
| 600 | 38% | 32% | 39% | 43% | 34% |

No bar covers anharmonicity beyond the quasi-harmonic level or the functional's error. For S3 the route over volume gave too little to compare with, so the expansion's bar lacks the two theories' difference, which may be its largest part. For Lu in S3 43% of the rms force isn't harmonic at 600 K, so that element's motion is rough from there. No separate long-range electric term is added to the phonons, so the splitting of longitudinal from transverse optical modes is missing at Γ and rough near it. Values above room temperature assume that the phase survives.

## Thermal conductivity of the lattice of polymorph S3

The phonons here are calculated in the learned interatomic potential that was used for the structure search.

Phonons carry heat in two ways. Each mode travels as a particle until it is scattered, which gives κ = Σ c·v·v·τ/V from its heat capacity c, group velocity v and lifetime τ. Where branches lie closer together than their widths, heat also passes between them like a wave. That second part, the coherence, comes from the terms of the Green–Kubo formula that join two different branches at one wave vector, each weighted by a Lorentzian of their difference in frequency with the sum of their widths. It is negligible in simple crystals, but its share grows with temperature, and it can dominate in large or soft cells. Both need the modes' widths, and so the cubic part of the energy.

### Polymorph S3

The structure (54 atoms in the primitive cell) is at rest in the potential, and its harmonic constants come from a supercell of 1242 atoms.

#### How anharmonic it is

Six supercells were drawn at each temperature from the harmonic phonons' own distribution of displacements, with zero-point motion and without modes under 0.3 THz. The measure is the rms of the force that the harmonic constants miss, over the rms of the whole force. The test's supercell is smaller than the phonons', and has harmonic constants of its own. Perturbation theory is taken here to be rough where that passes 0.4.

| T (K) | All atoms | Se | Br | Lu | Ta |
| --- | --- | --- | --- | --- | --- |
| 100 | 0.156 | 0.113 | 0.155 | 0.152 | 0.165 |
| 300 | 0.287 | 0.214 | 0.299 | 0.256 | 0.274 |
| 600 | 0.377 | 0.318 | 0.391 | 0.427 | 0.344 |

#### Third-order force constants

Each atom of the primitive cell was moved by ±0.03 Å along each axis, together with each atom within 6.77 Å of it, in a supercell of 162 atoms. That took 93,456 supercells. From the force F on a third atom, Φ = −[F(+,+) − F(+,−) − F(−,+) + F(−,−)]/(4h²), where h is the step. The constants were kept for the 61,338 ordered sets of three atoms, the first in the primitive cell, that all lie within that range of one another. They should not depend on the order of the three, and averaging over the orders changed them by 0.60%. They should also sum to zero over any one atom, since moving the whole crystal costs nothing. The cut-off breaks that rule slightly, and restoring it changed them by 0.87%.

#### Widths

A mode decays into two others, or merges with one, at a rate given by the golden rule, and its width is that rate over 2π. The sum runs over a mesh of 84 wave vectors, of which 43 are distinct, with tetrahedra for the conservation of energy. Natural isotopes add a width that doesn't depend on temperature. Widths here are full widths in THz, and a lifetime is τ = 1/(2π × width). These are the optical modes at Γ. The rule fails for a mode that is wider than its frequency, and overstates the isotopes' width in a flat branch. No separate long-range electric term is added to the phonons, so the splitting of longitudinal from transverse optical modes is missing at Γ and rough near it.

| Mode | THz | Width at 100 K | 300 K | 600 K | From isotopes | Lifetime at 300 K (ps) |
| --- | --- | --- | --- | --- | --- | --- |
| 4 | 0.53 | 0.0091 | 0.0279 | 0.0558 | 0.0000 | 5.71 |
| 5 | 0.55 | 0.0063 | 0.0196 | 0.0394 | 0.0000 | 8.11 |
| 6 | 0.56 | 0.0101 | 0.0309 | 0.0619 | 0.0000 | 5.15 |
| 7 | 0.60 | 0.0058 | 0.0180 | 0.0362 | 0.0000 | 8.82 |
| 8 | 0.62 | 0.0075 | 0.0232 | 0.0466 | 0.0000 | 6.85 |
| 9 | 0.68 | 0.0065 | 0.0204 | 0.0410 | 0.0000 | 7.80 |
| 10 | 0.73 | 0.0105 | 0.0326 | 0.0654 | 0.0000 | 4.88 |
| 11 | 0.74 | 0.0117 | 0.0361 | 0.0724 | 0.0000 | 4.41 |
| 12 | 0.85 | 0.0082 | 0.0258 | 0.0518 | 0.0000 | 6.16 |
| 13 | 0.89 | 0.0092 | 0.0285 | 0.0573 | 0.0000 | 5.57 |
| 14 | 0.91 | 0.0104 | 0.0326 | 0.0654 | 0.0000 | 4.88 |
| 15 | 0.92 | 0.0104 | 0.0324 | 0.0651 | 0.0001 | 4.90 |
| 16 | 0.99 | 0.0109 | 0.0338 | 0.0678 | 0.0001 | 4.71 |
| 17 | 1.04 | 0.0100 | 0.0320 | 0.0643 | 0.0001 | 4.97 |
| 18 | 1.05 | 0.0103 | 0.0323 | 0.0649 | 0.0001 | 4.92 |
| 19 | 1.09 | 0.0106 | 0.0334 | 0.0671 | 0.0001 | 4.76 |
| 20 | 1.11 | 0.0107 | 0.0336 | 0.0676 | 0.0001 | 4.72 |
| 21 | 1.14 | 0.0128 | 0.0403 | 0.0809 | 0.0001 | 3.94 |
| 22 | 1.16 | 0.0142 | 0.0454 | 0.0913 | 0.0002 | 3.49 |
| 23 | 1.16 | 0.0115 | 0.0365 | 0.0733 | 0.0001 | 4.35 |
| 24 | 1.18 | 0.0120 | 0.0376 | 0.0756 | 0.0002 | 4.21 |
| 25 | 1.23 | 0.0150 | 0.0470 | 0.0945 | 0.0002 | 3.37 |
| 26 | 1.27 | 0.0132 | 0.0418 | 0.0840 | 0.0002 | 3.79 |
| 27 | 1.30 | 0.0117 | 0.0368 | 0.0740 | 0.0007 | 4.24 |
| 28 | 1.36 | 0.0166 | 0.0521 | 0.1046 | 0.0002 | 3.05 |
| 29 | 1.37 | 0.0170 | 0.0538 | 0.1082 | 0.0002 | 2.95 |
| 30 | 1.42 | 0.0151 | 0.0470 | 0.0944 | 0.0004 | 3.35 |
| 31 | 1.42 | 0.0157 | 0.0495 | 0.0996 | 0.0006 | 3.17 |
| 32 | 1.46 | 0.0168 | 0.0525 | 0.1054 | 0.0004 | 3.01 |
| 33 | 1.49 | 0.0172 | 0.0539 | 0.1083 | 0.0001 | 2.95 |
| 34 | 1.51 | 0.0192 | 0.0601 | 0.1207 | 0.0004 | 2.63 |
| 35 | 1.52 | 0.0234 | 0.0734 | 0.1475 | 0.0003 | 2.16 |
| 36 | 1.61 | 0.0248 | 0.0780 | 0.1568 | 0.0006 | 2.02 |
| 37 | 1.63 | 0.0212 | 0.0661 | 0.1326 | 0.0006 | 2.39 |
| 38 | 1.64 | 0.0271 | 0.0846 | 0.1698 | 0.0004 | 1.87 |
| 39 | 1.65 | 0.0228 | 0.0710 | 0.1425 | 0.0002 | 2.24 |
| 40 | 1.68 | 0.0241 | 0.0751 | 0.1508 | 0.0003 | 2.11 |
| 41 | 1.71 | 0.0253 | 0.0792 | 0.1590 | 0.0009 | 1.99 |
| 42 | 1.80 | 0.0207 | 0.0663 | 0.1336 | 0.0012 | 2.36 |
| 43 | 1.81 | 0.0235 | 0.0747 | 0.1505 | 0.0005 | 2.11 |
| 44 | 1.84 | 0.0218 | 0.0679 | 0.1364 | 0.0025 | 2.26 |
| 45 | 1.87 | 0.0266 | 0.0838 | 0.1686 | 0.0004 | 1.89 |
| 46 | 1.91 | 0.0268 | 0.0891 | 0.1804 | 0.0001 | 1.78 |
| 47 | 2.01 | 0.0173 | 0.0537 | 0.1079 | 0.0008 | 2.92 |
| 48 | 2.05 | 0.0180 | 0.0561 | 0.1126 | 0.0003 | 2.82 |
| 49 | 2.07 | 0.0243 | 0.0751 | 0.1507 | 0.0039 | 2.01 |
| 50 | 2.08 | 0.0235 | 0.0718 | 0.1440 | 0.0051 | 2.07 |
| 51 | 2.19 | 0.0256 | 0.0806 | 0.1620 | 0.0013 | 1.94 |
| 52 | 2.20 | 0.0273 | 0.0847 | 0.1701 | 0.0010 | 1.86 |
| 53 | 2.23 | 0.0238 | 0.0768 | 0.1548 | 0.0007 | 2.05 |
| 54 | 2.26 | 0.0244 | 0.0783 | 0.1576 | 0.0008 | 2.01 |
| 55 | 2.27 | 0.0366 | 0.1221 | 0.2469 | 0.0014 | 1.29 |
| 56 | 2.27 | 0.0343 | 0.1121 | 0.2263 | 0.0010 | 1.41 |
| 57 | 2.30 | 0.0280 | 0.0855 | 0.1713 | 0.0011 | 1.84 |
| 58 | 2.30 | 0.0260 | 0.0824 | 0.1659 | 0.0007 | 1.91 |
| 59 | 2.40 | 0.0336 | 0.1019 | 0.2041 | 0.0009 | 1.55 |
| 60 | 2.42 | 0.0311 | 0.0957 | 0.1919 | 0.0005 | 1.65 |
| 61 | 2.45 | 0.0269 | 0.0826 | 0.1657 | 0.0008 | 1.91 |
| 62 | 2.47 | 0.0252 | 0.0786 | 0.1579 | 0.0009 | 2.00 |
| 63 | 2.48 | 0.0234 | 0.0719 | 0.1443 | 0.0127 | 1.88 |
| 64 | 2.49 | 0.0242 | 0.0752 | 0.1511 | 0.0038 | 2.01 |
| 65 | 2.57 | 0.0206 | 0.0644 | 0.1293 | 0.0012 | 2.43 |
| 66 | 2.60 | 0.0325 | 0.0986 | 0.1975 | 0.0008 | 1.60 |
| 67 | 2.63 | 0.0231 | 0.0715 | 0.1435 | 0.0019 | 2.17 |
| 68 | 2.65 | 0.0233 | 0.0717 | 0.1438 | 0.0011 | 2.19 |
| 69 | 2.66 | 0.0297 | 0.0897 | 0.1795 | 0.0013 | 1.75 |
| 70 | 2.66 | 0.0236 | 0.0734 | 0.1474 | 0.0016 | 2.12 |
| 71 | 2.67 | 0.0216 | 0.0690 | 0.1390 | 0.0000 | 2.31 |
| 72 | 2.70 | 0.0245 | 0.0795 | 0.1604 | 0.0012 | 1.97 |
| 73 | 2.73 | 0.0286 | 0.0871 | 0.1745 | 0.0010 | 1.81 |
| 74 | 2.75 | 0.0284 | 0.0865 | 0.1733 | 0.0018 | 1.80 |
| 75 | 2.85 | 0.0168 | 0.0504 | 0.1008 | 0.0000 | 3.16 |
| 76 | 2.88 | 0.0159 | 0.0478 | 0.0955 | 0.0035 | 3.10 |
| 77 | 3.02 | 0.0291 | 0.0890 | 0.1786 | 0.0040 | 1.71 |
| 78 | 3.03 | 0.0282 | 0.0857 | 0.1718 | 0.0040 | 1.77 |
| 79 | 3.04 | 0.0299 | 0.0914 | 0.1832 | 0.0033 | 1.68 |
| 80 | 3.07 | 0.0224 | 0.0691 | 0.1387 | 0.0043 | 2.17 |
| 81 | 3.18 | 0.0131 | 0.0400 | 0.0802 | 0.0011 | 3.88 |
| 82 | 3.20 | 0.0288 | 0.0865 | 0.1731 | 0.0015 | 1.81 |
| 83 | 3.25 | 0.0204 | 0.0617 | 0.1235 | 0.0032 | 2.45 |
| 84 | 3.27 | 0.0179 | 0.0561 | 0.1129 | 0.0020 | 2.74 |
| 85 | 3.27 | 0.0175 | 0.0535 | 0.1073 | 0.0020 | 2.87 |
| 86 | 3.29 | 0.0162 | 0.0527 | 0.1064 | 0.0036 | 2.83 |
| 87 | 3.31 | 0.0242 | 0.0807 | 0.1636 | 0.0042 | 1.87 |
| 88 | 3.32 | 0.0240 | 0.0796 | 0.1611 | 0.0018 | 1.95 |
| 89 | 3.35 | 0.0228 | 0.0725 | 0.1460 | 0.0023 | 2.13 |
| 90 | 3.35 | 0.0236 | 0.0715 | 0.1433 | 0.0010 | 2.19 |
| 91 | 3.38 | 0.0188 | 0.0584 | 0.1173 | 0.0044 | 2.54 |
| 92 | 3.39 | 0.0263 | 0.0783 | 0.1567 | 0.0040 | 1.93 |
| 93 | 3.40 | 0.0242 | 0.0742 | 0.1489 | 0.0067 | 1.97 |
| 94 | 3.42 | 0.0162 | 0.0490 | 0.0983 | 0.0017 | 3.14 |
| 95 | 3.44 | 0.0305 | 0.0907 | 0.1813 | 0.0025 | 1.71 |
| 96 | 3.44 | 0.0210 | 0.0632 | 0.1264 | 0.0065 | 2.29 |
| 97 | 3.46 | 0.0417 | 0.1218 | 0.2430 | 0.0037 | 1.27 |
| 98 | 3.50 | 0.0237 | 0.0704 | 0.1408 | 0.0000 | 2.26 |
| 99 | 3.61 | 0.0381 | 0.1209 | 0.2433 | 0.0144 | 1.18 |
| 100 | 3.61 | 0.0377 | 0.1198 | 0.2411 | 0.0032 | 1.29 |
| 101 | 3.73 | 0.0422 | 0.1219 | 0.2430 | 0.0058 | 1.25 |
| 102 | 3.78 | 0.0530 | 0.1549 | 0.3092 | 0.0000 | 1.03 |
| 103 | 3.79 | 0.0306 | 0.0971 | 0.1956 | 0.0000 | 1.64 |
| 104 | 3.83 | 0.0288 | 0.0933 | 0.1883 | 0.0085 | 1.56 |
| 105 | 3.87 | 0.0206 | 0.0651 | 0.1311 | 0.0054 | 2.26 |
| 106 | 3.87 | 0.0175 | 0.0522 | 0.1043 | 0.0192 | 2.23 |
| 107 | 3.89 | 0.0253 | 0.0818 | 0.1651 | 0.0052 | 1.83 |
| 108 | 3.94 | 0.0260 | 0.0863 | 0.1748 | 0.0003 | 1.84 |
| 109 | 4.14 | 0.0290 | 0.0922 | 0.1857 | 0.0035 | 1.66 |
| 110 | 4.17 | 0.0349 | 0.1052 | 0.2107 | 0.0102 | 1.38 |
| 111 | 4.43 | 0.0295 | 0.0984 | 0.1993 | 0.0260 | 1.28 |
| 112 | 4.47 | 0.0310 | 0.0942 | 0.1890 | 0.0078 | 1.56 |
| 113 | 4.49 | 0.0278 | 0.0831 | 0.1663 | 0.0109 | 1.69 |
| 114 | 4.52 | 0.0372 | 0.1103 | 0.2206 | 0.0027 | 1.41 |
| 115 | 4.60 | 0.0660 | 0.1902 | 0.3793 | 0.0989 | 0.551 |
| 116 | 4.62 | 0.1237 | 0.3485 | 0.6929 | 0.0888 | 0.364 |
| 117 | 4.65 | 0.0379 | 0.1130 | 0.2259 | 0.0021 | 1.38 |
| 118 | 4.68 | 0.0324 | 0.0969 | 0.1938 | 0.0025 | 1.60 |
| 119 | 4.81 | 0.0419 | 0.1264 | 0.2533 | 0.0212 | 1.08 |
| 120 | 4.83 | 0.0434 | 0.1307 | 0.2619 | 0.0298 | 0.991 |
| 121 | 4.87 | 0.0204 | 0.0637 | 0.1281 | 0.0066 | 2.26 |
| 122 | 4.97 | 0.0359 | 0.1062 | 0.2124 | 0.0016 | 1.48 |
| 123 | 5.03 | 0.0340 | 0.0968 | 0.1928 | 0.0016 | 1.62 |
| 124 | 5.03 | 0.0228 | 0.0673 | 0.1344 | 0.0149 | 1.94 |
| 125 | 5.07 | 0.0305 | 0.0872 | 0.1736 | 0.0196 | 1.49 |
| 126 | 5.09 | 0.0249 | 0.0725 | 0.1447 | 0.0059 | 2.03 |
| 127 | 5.14 | 0.0225 | 0.0640 | 0.1275 | 0.0298 | 1.70 |
| 128 | 5.22 | 0.0289 | 0.0817 | 0.1625 | 0.0237 | 1.51 |
| 129 | 5.49 | 0.0346 | 0.0967 | 0.1920 | 0.0067 | 1.54 |
| 130 | 5.54 | 0.0166 | 0.0476 | 0.0949 | 0.0106 | 2.73 |
| 131 | 5.56 | 0.0197 | 0.0560 | 0.1115 | 0.0000 | 2.84 |
| 132 | 5.62 | 0.0320 | 0.0892 | 0.1771 | 0.0046 | 1.70 |
| 133 | 6.41 | 0.0730 | 0.1964 | 0.3884 | 0.0031 | 0.798 |
| 134 | 6.50 | 0.0681 | 0.1811 | 0.3576 | 0.0053 | 0.854 |
| 135 | 6.58 | 0.0394 | 0.1046 | 0.2067 | 0.0119 | 1.37 |
| 136 | 6.63 | 0.0365 | 0.0975 | 0.1928 | 0.0084 | 1.50 |
| 137 | 6.65 | 0.0320 | 0.0850 | 0.1680 | 0.0129 | 1.63 |
| 138 | 6.68 | 0.0517 | 0.1352 | 0.2666 | 0.0342 | 0.939 |
| 139 | 6.70 | 0.0640 | 0.1671 | 0.3294 | 0.0713 | 0.668 |
| 140 | 6.73 | 0.0801 | 0.2090 | 0.4118 | 0.0088 | 0.731 |
| 141 | 6.93 | 0.0144 | 0.0392 | 0.0776 | 0.0039 | 3.69 |
| 142 | 6.96 | 0.0104 | 0.0289 | 0.0575 | 0.0010 | 5.31 |
| 143 | 7.19 | 0.0129 | 0.0349 | 0.0691 | 0.0015 | 4.37 |
| 144 | 7.24 | 0.0177 | 0.0474 | 0.0938 | 0.0032 | 3.14 |
| 145 | 7.33 | 0.0352 | 0.0911 | 0.1793 | 0.0033 | 1.69 |
| 146 | 7.41 | 0.0222 | 0.0588 | 0.1161 | 0.0068 | 2.43 |
| 147 | 7.45 | 0.0150 | 0.0395 | 0.0779 | 0.0092 | 3.27 |
| 148 | 7.48 | 0.0226 | 0.0582 | 0.1146 | 0.0167 | 2.13 |
| 149 | 7.55 | 0.0091 | 0.0246 | 0.0486 | 0.0200 | 3.57 |
| 150 | 7.57 | 0.0094 | 0.0251 | 0.0495 | 0.0219 | 3.39 |
| 151 | 7.62 | 0.0113 | 0.0296 | 0.0584 | 0.0156 | 3.52 |
| 152 | 7.69 | 0.0093 | 0.0246 | 0.0486 | 0.0162 | 3.90 |
| 153 | 7.71 | 0.0103 | 0.0266 | 0.0524 | 0.0112 | 4.21 |
| 154 | 7.76 | 0.0080 | 0.0211 | 0.0416 | 0.0098 | 5.15 |
| 155 | 7.89 | 0.0098 | 0.0255 | 0.0503 | 0.0067 | 4.93 |
| 156 | 7.96 | 0.0142 | 0.0355 | 0.0697 | 0.0156 | 3.11 |
| 157 | 8.01 | 0.0083 | 0.0212 | 0.0417 | 0.0075 | 5.53 |
| 158 | 8.02 | 0.0122 | 0.0308 | 0.0604 | 0.0124 | 3.68 |
| 159 | 8.05 | 0.0224 | 0.0554 | 0.1085 | 0.0118 | 2.37 |
| 160 | 8.09 | 0.0176 | 0.0439 | 0.0860 | 0.0083 | 3.05 |
| 161 | 8.14 | 0.0109 | 0.0281 | 0.0551 | 0.0055 | 4.75 |
| 162 | 8.46 | 0.0234 | 0.0584 | 0.1145 | 0.0007 | 2.69 |

Over the whole mesh at 300 K, with the branches numbered by frequency and the means weighted by heat capacity:

| Branch | Mean THz | Heat capacity (kJ/(m³ K)) | Mean speed (km/s) | Mean width (THz) | Particle conductivity (mW/(m K)) |
| --- | --- | --- | --- | --- | --- |
| 1 | 0.45 | 8.3 | 1.101 | 0.0190 | 51.1 |
| 2 | 0.53 | 8.3 | 0.918 | 0.0192 | 39.7 |
| 3 | 0.59 | 8.3 | 0.848 | 0.0224 | 23.6 |
| 4 | 0.64 | 8.4 | 0.690 | 0.0239 | 16.3 |
| 5 | 0.68 | 8.4 | 0.541 | 0.0254 | 7.1 |
| 6 | 0.72 | 8.4 | 0.528 | 0.0264 | 6.6 |
| 7 | 0.75 | 8.4 | 0.509 | 0.0264 | 7.2 |
| 8 | 0.79 | 8.4 | 0.512 | 0.0264 | 6.5 |
| 9 | 0.82 | 8.4 | 0.483 | 0.0262 | 5.9 |
| 10 | 0.85 | 8.4 | 0.407 | 0.0269 | 3.9 |
| 11 | 0.87 | 8.4 | 0.399 | 0.0266 | 3.5 |
| 12 | 0.90 | 8.4 | 0.376 | 0.0281 | 2.9 |
| 13 | 0.93 | 8.4 | 0.288 | 0.0288 | 1.7 |
| 14 | 0.96 | 8.3 | 0.284 | 0.0296 | 1.5 |
| 15 | 0.99 | 8.3 | 0.292 | 0.0307 | 1.9 |
| 16 | 1.02 | 8.3 | 0.261 | 0.0323 | 1.2 |
| 17 | 1.05 | 8.3 | 0.263 | 0.0329 | 1.3 |
| 18 | 1.07 | 8.3 | 0.226 | 0.0328 | 1.1 |
| 19 | 1.10 | 8.3 | 0.188 | 0.0345 | 0.5 |
| 20 | 1.13 | 8.3 | 0.162 | 0.0365 | 0.4 |
| 21 | 1.16 | 8.3 | 0.154 | 0.0398 | 0.3 |
| 22 | 1.18 | 8.3 | 0.136 | 0.0409 | 0.2 |
| 23 | 1.20 | 8.3 | 0.131 | 0.0419 | 0.2 |
| 24 | 1.23 | 8.3 | 0.117 | 0.0443 | 0.2 |
| 25 | 1.25 | 8.3 | 0.111 | 0.0476 | 0.1 |
| 26 | 1.28 | 8.3 | 0.110 | 0.0460 | 0.1 |
| 27 | 1.31 | 8.3 | 0.093 | 0.0466 | 0.1 |
| 28 | 1.34 | 8.3 | 0.109 | 0.0503 | 0.1 |
| 29 | 1.37 | 8.3 | 0.106 | 0.0529 | 0.1 |
| 30 | 1.40 | 8.3 | 0.116 | 0.0547 | 0.1 |
| 31 | 1.41 | 8.3 | 0.111 | 0.0531 | 0.1 |
| 32 | 1.44 | 8.3 | 0.159 | 0.0551 | 0.3 |
| 33 | 1.49 | 8.3 | 0.119 | 0.0595 | 0.1 |
| 34 | 1.52 | 8.3 | 0.142 | 0.0612 | 0.2 |
| 35 | 1.55 | 8.3 | 0.120 | 0.0670 | 0.1 |
| 36 | 1.59 | 8.3 | 0.101 | 0.0722 | 0.1 |
| 37 | 1.61 | 8.3 | 0.106 | 0.0737 | 0.1 |
| 38 | 1.63 | 8.3 | 0.114 | 0.0752 | 0.1 |
| 39 | 1.68 | 8.3 | 0.112 | 0.0785 | 0.1 |
| 40 | 1.71 | 8.3 | 0.098 | 0.0817 | 0.1 |
| 41 | 1.73 | 8.3 | 0.092 | 0.0867 | 0.1 |
| 42 | 1.80 | 8.3 | 0.125 | 0.0731 | 0.1 |
| 43 | 1.82 | 8.3 | 0.120 | 0.0656 | 0.2 |
| 44 | 1.84 | 8.3 | 0.144 | 0.0721 | 0.2 |
| 45 | 1.88 | 8.3 | 0.172 | 0.0696 | 0.2 |
| 46 | 1.92 | 8.3 | 0.153 | 0.0679 | 0.2 |
| 47 | 1.99 | 8.3 | 0.168 | 0.0581 | 0.3 |
| 48 | 2.03 | 8.3 | 0.146 | 0.0617 | 0.2 |
| 49 | 2.07 | 8.3 | 0.055 | 0.0841 | 0.0 |
| 50 | 2.09 | 8.3 | 0.061 | 0.0761 | 0.0 |
| 51 | 2.14 | 8.3 | 0.146 | 0.0783 | 0.1 |
| 52 | 2.17 | 8.3 | 0.141 | 0.0754 | 0.1 |
| 53 | 2.21 | 8.3 | 0.122 | 0.0753 | 0.1 |
| 54 | 2.22 | 8.3 | 0.107 | 0.0743 | 0.1 |
| 55 | 2.27 | 8.3 | 0.087 | 0.0992 | 0.0 |
| 56 | 2.28 | 8.3 | 0.077 | 0.0862 | 0.0 |
| 57 | 2.30 | 8.3 | 0.070 | 0.0858 | 0.0 |
| 58 | 2.32 | 8.3 | 0.084 | 0.0968 | 0.0 |
| 59 | 2.36 | 8.3 | 0.115 | 0.1127 | 0.1 |
| 60 | 2.38 | 8.3 | 0.118 | 0.0950 | 0.1 |
| 61 | 2.41 | 8.3 | 0.126 | 0.0850 | 0.1 |
| 62 | 2.44 | 8.3 | 0.111 | 0.0784 | 0.1 |
| 63 | 2.48 | 8.3 | 0.063 | 0.0781 | 0.0 |
| 64 | 2.48 | 8.3 | 0.081 | 0.0770 | 0.1 |
| 65 | 2.52 | 8.3 | 0.152 | 0.0734 | 0.2 |
| 66 | 2.55 | 8.3 | 0.124 | 0.0767 | 0.1 |
| 67 | 2.58 | 8.2 | 0.174 | 0.0762 | 0.2 |
| 68 | 2.59 | 8.2 | 0.153 | 0.0784 | 0.2 |
| 69 | 2.62 | 8.2 | 0.149 | 0.0813 | 0.2 |
| 70 | 2.66 | 8.2 | 0.080 | 0.0870 | 0.0 |
| 71 | 2.69 | 8.2 | 0.052 | 0.0792 | 0.0 |
| 72 | 2.71 | 8.2 | 0.060 | 0.0850 | 0.0 |
| 73 | 2.74 | 8.2 | 0.067 | 0.0895 | 0.0 |
| 74 | 2.76 | 8.2 | 0.067 | 0.0942 | 0.0 |
| 75 | 2.87 | 8.2 | 0.042 | 0.0562 | 0.0 |
| 76 | 2.90 | 8.2 | 0.054 | 0.0456 | 0.0 |
| 77 | 3.02 | 8.2 | 0.041 | 0.0941 | 0.0 |
| 78 | 3.04 | 8.2 | 0.063 | 0.0917 | 0.0 |
| 79 | 3.06 | 8.2 | 0.094 | 0.0746 | 0.1 |
| 80 | 3.09 | 8.2 | 0.122 | 0.0675 | 0.1 |
| 81 | 3.16 | 8.2 | 0.061 | 0.0645 | 0.0 |
| 82 | 3.19 | 8.2 | 0.071 | 0.0698 | 0.0 |
| 83 | 3.23 | 8.2 | 0.092 | 0.0573 | 0.1 |
| 84 | 3.25 | 8.2 | 0.077 | 0.0571 | 0.1 |
| 85 | 3.26 | 8.2 | 0.069 | 0.0599 | 0.0 |
| 86 | 3.28 | 8.2 | 0.057 | 0.0603 | 0.0 |
| 87 | 3.30 | 8.2 | 0.064 | 0.0684 | 0.0 |
| 88 | 3.31 | 8.2 | 0.061 | 0.0751 | 0.0 |
| 89 | 3.34 | 8.2 | 0.045 | 0.0848 | 0.0 |
| 90 | 3.36 | 8.2 | 0.043 | 0.0741 | 0.0 |
| 91 | 3.38 | 8.2 | 0.095 | 0.0652 | 0.1 |
| 92 | 3.40 | 8.2 | 0.069 | 0.0702 | 0.0 |
| 93 | 3.41 | 8.2 | 0.061 | 0.0790 | 0.0 |
| 94 | 3.42 | 8.2 | 0.054 | 0.0790 | 0.0 |
| 95 | 3.44 | 8.2 | 0.067 | 0.0775 | 0.0 |
| 96 | 3.45 | 8.2 | 0.062 | 0.0758 | 0.0 |
| 97 | 3.46 | 8.2 | 0.063 | 0.0823 | 0.0 |
| 98 | 3.48 | 8.2 | 0.092 | 0.0662 | 0.1 |
| 99 | 3.58 | 8.1 | 0.106 | 0.1360 | 0.1 |
| 100 | 3.62 | 8.1 | 0.112 | 0.1428 | 0.0 |
| 101 | 3.70 | 8.1 | 0.128 | 0.1133 | 0.1 |
| 102 | 3.73 | 8.1 | 0.119 | 0.1389 | 0.1 |
| 103 | 3.83 | 8.1 | 0.061 | 0.1219 | 0.0 |
| 104 | 3.85 | 8.1 | 0.062 | 0.1112 | 0.0 |
| 105 | 3.88 | 8.1 | 0.034 | 0.0750 | 0.0 |
| 106 | 3.89 | 8.1 | 0.064 | 0.0809 | 0.0 |
| 107 | 4.01 | 8.1 | 0.355 | 0.0931 | 0.8 |
| 108 | 4.05 | 8.1 | 0.288 | 0.0949 | 0.5 |
| 109 | 4.16 | 8.1 | 0.107 | 0.1217 | 0.1 |
| 110 | 4.20 | 8.1 | 0.106 | 0.1244 | 0.1 |
| 111 | 4.42 | 8.0 | 0.082 | 0.1190 | 0.0 |
| 112 | 4.45 | 8.0 | 0.107 | 0.1130 | 0.1 |
| 113 | 4.47 | 8.0 | 0.115 | 0.1210 | 0.1 |
| 114 | 4.52 | 8.0 | 0.209 | 0.1212 | 0.3 |
| 115 | 4.56 | 8.0 | 0.154 | 0.2095 | 0.1 |
| 116 | 4.58 | 8.0 | 0.162 | 0.1982 | 0.1 |
| 117 | 4.62 | 8.0 | 0.081 | 0.3084 | 0.0 |
| 118 | 4.64 | 8.0 | 0.117 | 0.2504 | 0.1 |
| 119 | 4.77 | 8.0 | 0.118 | 0.1211 | 0.1 |
| 120 | 4.80 | 8.0 | 0.127 | 0.1102 | 0.1 |
| 121 | 4.84 | 8.0 | 0.112 | 0.1573 | 0.1 |
| 122 | 4.89 | 8.0 | 0.190 | 0.1493 | 0.3 |
| 123 | 5.06 | 7.9 | 0.098 | 0.1220 | 0.0 |
| 124 | 5.09 | 7.9 | 0.133 | 0.1234 | 0.1 |
| 125 | 5.11 | 7.9 | 0.106 | 0.0898 | 0.1 |
| 126 | 5.14 | 7.9 | 0.103 | 0.0940 | 0.1 |
| 127 | 5.19 | 7.9 | 0.158 | 0.0935 | 0.1 |
| 128 | 5.24 | 7.9 | 0.115 | 0.0985 | 0.1 |
| 129 | 5.41 | 7.9 | 0.210 | 0.1510 | 0.2 |
| 130 | 5.48 | 7.9 | 0.232 | 0.1501 | 0.2 |
| 131 | 5.61 | 7.8 | 0.137 | 0.0796 | 0.1 |
| 132 | 5.68 | 7.8 | 0.263 | 0.1143 | 0.3 |
| 133 | 6.53 | 7.6 | 0.190 | 0.1213 | 0.2 |
| 134 | 6.58 | 7.6 | 0.165 | 0.1235 | 0.1 |
| 135 | 6.63 | 7.6 | 0.118 | 0.1317 | 0.1 |
| 136 | 6.66 | 7.6 | 0.104 | 0.1477 | 0.0 |
| 137 | 6.69 | 7.6 | 0.091 | 0.1864 | 0.0 |
| 138 | 6.71 | 7.6 | 0.086 | 0.1875 | 0.0 |
| 139 | 6.74 | 7.6 | 0.159 | 0.2216 | 0.1 |
| 140 | 6.86 | 7.6 | 0.437 | 0.1473 | 0.8 |
| 141 | 7.07 | 7.5 | 0.391 | 0.0488 | 2.2 |
| 142 | 7.13 | 7.5 | 0.357 | 0.0553 | 1.9 |
| 143 | 7.34 | 7.5 | 0.303 | 0.0638 | 0.8 |
| 144 | 7.38 | 7.5 | 0.297 | 0.0762 | 0.7 |
| 145 | 7.42 | 7.4 | 0.249 | 0.0781 | 0.5 |
| 146 | 7.47 | 7.4 | 0.231 | 0.0681 | 0.4 |
| 147 | 7.52 | 7.4 | 0.217 | 0.0628 | 0.4 |
| 148 | 7.55 | 7.4 | 0.182 | 0.0569 | 0.3 |
| 149 | 7.59 | 7.4 | 0.179 | 0.0489 | 0.3 |
| 150 | 7.62 | 7.4 | 0.209 | 0.0499 | 0.6 |
| 151 | 7.67 | 7.4 | 0.206 | 0.0563 | 0.5 |
| 152 | 7.71 | 7.4 | 0.206 | 0.0508 | 0.4 |
| 153 | 7.75 | 7.4 | 0.247 | 0.0471 | 0.7 |
| 154 | 7.80 | 7.4 | 0.348 | 0.0435 | 1.6 |
| 155 | 7.88 | 7.3 | 0.315 | 0.0544 | 1.0 |
| 156 | 7.92 | 7.3 | 0.239 | 0.0507 | 0.6 |
| 157 | 7.97 | 7.3 | 0.230 | 0.0458 | 0.7 |
| 158 | 8.01 | 7.3 | 0.248 | 0.0427 | 0.9 |
| 159 | 8.06 | 7.3 | 0.291 | 0.0492 | 1.2 |
| 160 | 8.11 | 7.3 | 0.390 | 0.0467 | 1.8 |
| 161 | 8.22 | 7.3 | 0.677 | 0.0444 | 6.1 |
| 162 | 8.34 | 7.2 | 0.441 | 0.0398 | 2.9 |

The heat capacity comes to 1.31 MJ/(m³ K), and the last column to 0.224 W/(m K). The mean mode moves at 0.18 km/s and has a width of 0.080 THz, against a mean spacing between branches of 8.51/162 = 0.053 THz. Weighted by the particle conductivity, the median speed is 1.14 km/s, the median lifetime 7.8 ps and the median mean free path 9.1 nm.

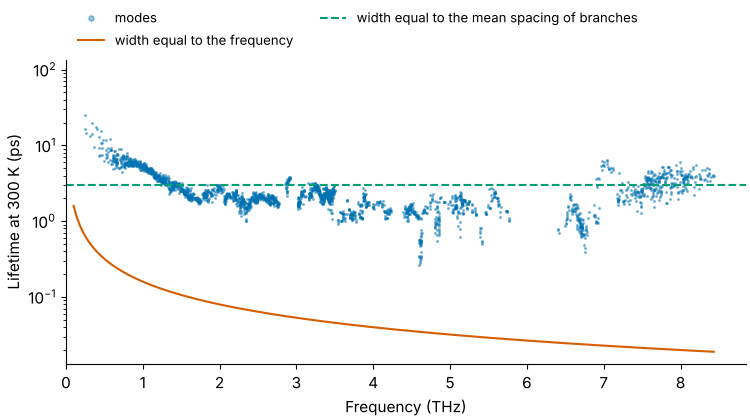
The lifetimes at 300 K of 2,500 modes of S3, picked at random from the mesh's distinct wave vectors. Modes below the dashed line overlap their neighbours, as do some above it where branches crowd. Below the solid line a mode would hardly oscillate, and none of those drawn lies there.

#### The conductivity

Conductivities are in W/(m K). x, y and z are the Cartesian axes in which the conventional cell's unit vectors are a = (1.000, 0.000, 0.000), b = (−0.097, 0.995, 0.000), c = (−0.106, −0.238, 0.965).

| T (K) | xx | yy | zz | yz | xz | xy | Mean as particles | Mean between branches | Mean in total | Width ÷ frequency, capped at 100%, mean by heat capacity |
| --- | --- | --- | --- | --- | --- | --- | --- | --- | --- | --- |
| 50 | 1.447 | 1.260 | 1.174 | −0.035 | 0.074 | 0.114 | 1.260 | 0.034 | 1.294 | 0.5% |
| 100 | 0.781 | 0.667 | 0.613 | −0.008 | 0.036 | 0.046 | 0.620 | 0.067 | 0.687 | 0.9% |
| 150 | 0.584 | 0.500 | 0.455 | 0.001 | 0.024 | 0.024 | 0.426 | 0.087 | 0.513 | 1.4% |
| 200 | 0.482 | 0.416 | 0.379 | 0.005 | 0.018 | 0.014 | 0.327 | 0.099 | 0.426 | 1.8% |
| 300 | 0.375 | 0.329 | 0.305 | 0.009 | 0.012 | 0.007 | 0.224 | 0.113 | 0.336 | 2.7% |
| 400 | 0.320 | 0.284 | 0.268 | 0.011 | 0.009 | 0.005 | 0.170 | 0.121 | 0.291 | 3.5% |
| 500 | 0.288 | 0.257 | 0.247 | 0.012 | 0.006 | 0.004 | 0.137 | 0.127 | 0.264 | 4.4% |
| 600 | 0.267 | 0.240 | 0.234 | 0.013 | 0.005 | 0.004 | 0.115 | 0.132 | 0.247 | 5.3% |
| 750 | 0.248 | 0.223 | 0.223 | 0.013 | 0.003 | 0.004 | 0.092 | 0.139 | 0.231 | 6.6% |
| 900 | 0.237 | 0.212 | 0.216 | 0.013 | 0.002 | 0.005 | 0.077 | 0.145 | 0.222 | 7.9% |

At 300 K the principal values are 0.300, 0.330 and 0.379, and the terms between branches give 34% of the mean. From 300 to 600 K the mean goes as T to the power −0.45, where particles with a classical heat capacity would give −1. The value at 50 K hangs on few modes, and is the least sure.

With the heat capacity C, the mean conductivity gives the diffusivity κ/C, which sets how fast a change of temperature spreads, and the effusivity √(κC), which sets how much heat a surface takes up.

| T (K) | κ (W/(m K)) | C (MJ/(m³ K)) | Diffusivity (mm²/s) | Effusivity (W √s/(m² K)) |
| --- | --- | --- | --- | --- |
| 100 | 0.687 | 1.04 | 0.663 | 840 |
| 300 | 0.336 | 1.31 | 0.258 | 660 |
| 600 | 0.247 | 1.34 | 0.184 | 580 |

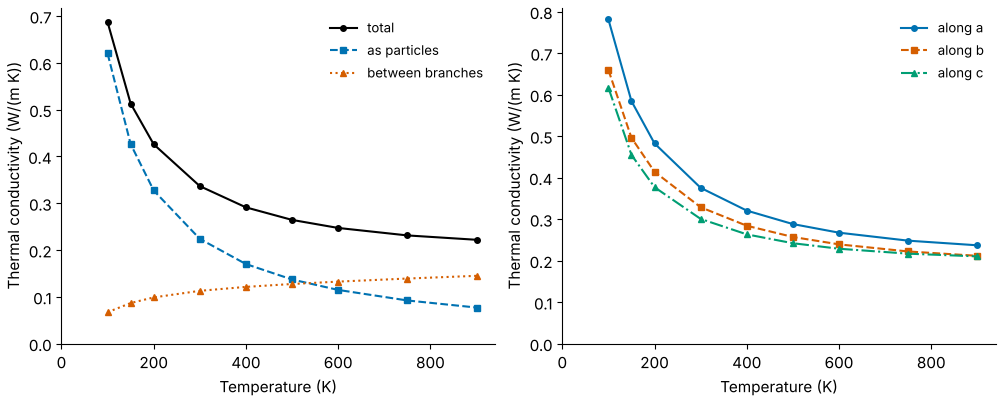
The lattice's thermal conductivity of S3, from the first run (on a mesh, with Lorentzian lines), as the mean over directions with its two parts (left), and in total along the conventional cell's axes (right).

#### Which phonons carry it

| Frequency (THz) | Particle conductivity at 300 K (mW/(m K)) |
| --- | --- |
| 0.00 to 0.43 | 78.1 |
| 0.43 to 0.85 | 90.9 |
| 0.85 to 1.28 | 15.8 |
| 1.28 to 1.71 | 1.7 |
| 1.71 to 2.13 | 1.7 |
| 2.13 to 2.56 | 1.2 |
| 2.56 to 2.99 | 0.9 |
| 2.99 to 3.41 | 0.7 |
| 3.41 to 3.84 | 0.4 |
| 3.84 to 4.26 | 1.4 |
| 4.26 to 4.69 | 0.8 |
| 4.69 to 5.12 | 0.8 |
| 5.12 to 5.54 | 0.7 |
| 5.54 to 5.97 | 0.4 |
| 5.97 to 6.40 | 0.0 |
| 6.40 to 6.82 | 0.9 |
| 6.82 to 7.25 | 4.6 |
| 7.25 to 7.68 | 4.4 |
| 7.68 to 8.10 | 7.6 |
| 8.10 to 8.53 | 10.4 |

| Mean free path up to (nm) | Share of the particle conductivity |
| --- | --- |
| 0.24 | 1.0% |
| 0.48 | 3.4% |
| 0.96 | 7.4% |
| 1.9 | 13.6% |
| 3.9 | 27.1% |
| 7.7 | 45.0% |
| 15 | 64.7% |
| 31 | 81.5% |
| 62 | 94.9% |

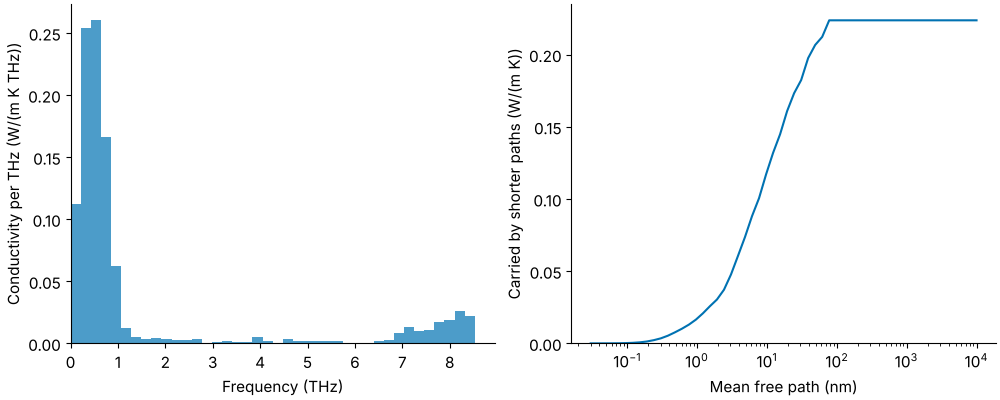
Which phonons of S3 carry the particle part of the conductivity at 300 K, by frequency (left) and accumulated over mean free path (right). Half of it comes from under 0.6 THz, and half from paths shorter than 9.1 nm.

Walls a distance L apart add a rate of about v/L to each mode. This is the mean conductivity with them, taking the terms between branches as unchanged, beside that of an isotopically pure crystal.

| T (K) | Large crystal | L = 10 nm | L = 30 nm | L = 100 nm | L = 1,000 nm | No isotopes |
| --- | --- | --- | --- | --- | --- | --- |
| 100 | 0.687 | 0.251 | 0.371 | 0.509 | 0.656 | 0.700 |
| 300 | 0.336 | 0.231 | 0.274 | 0.309 | 0.333 | 0.342 |
| 600 | 0.247 | 0.208 | 0.227 | 0.239 | 0.246 | 0.249 |

#### Convergence

At 300 K, as means over directions in W/(m K):

| Run | Wave vectors | Range of the constants (Å) | As particles | Between branches | Total |
| --- | --- | --- | --- | --- | --- |
| Main | 84 | 6.77 | 0.224 | 0.113 | 0.336 |
| Coarser mesh | 30 | 6.77 | 0.173 | 0.109 | 0.282 |
| Coarser mesh and shorter range | 30 | 5.54 | 0.165 | 0.110 | 0.275 |

The runs' differences give an error bar on the mean at 300 K. Where the finer mesh gives more, what a mesh misses is taken to go as its spacing.

| Source | Arithmetic | Change (W/(m K)) |
| --- | --- | --- |
| Mesh, carried on to an endless one | (0.336 − 0.282)/(∛(84/30) − 1) | 0.132 |
| Range of the constants | 0.275 − 0.282 | −0.007 |

The root of the sum of their squares is 0.132 W/(m K).

A finite mesh misses the longest sound waves, and relaxation times treat collisions that keep the crystal momentum as if they resisted the flow. Both tend to make the value too low, and leaving out four-phonon scattering and defects makes it too high.

### The polymorph's values

At 300 K the mean is 0.34 ± 0.13 W/(m K). That bar is the mean's alone, and covers the mesh and the range of the third-order constants, but those constants weren't tested against DFT for S3. It doesn't cover the harmonic supercell's size, four-phonon scattering, the shift of frequencies with temperature or defects, which may matter more.

At 300 K S3 conducts 0.375, 0.328 and 0.300 W/(m K) along its conventional axes a, b and c. Half of its particle part comes from mean free paths under 9.1 nm, and grains of 30 nm would bring the mean down to 0.274 W/(m K).

The formula for the coherence counts beating within one layer, chain or molecular unit as flow, even where no force joins that unit to the next. So it can overstate the conductivity across weak bonds, and with it the mean, which the bar doesn't cover. In S3 a coarser mesh changes the value at 300 K by −16%, so it isn't converged to better than that. For Lu in S3 43% of the rms force isn't harmonic at 600 K, so that element's motion is rough from there. No separate long-range electric term is added to the phonons, so the splitting of longitudinal from transverse optical modes is missing at Γ and rough near it. The values are for a perfect crystal, and assume that the phase survives at each temperature.



Further known sources of error: the mesh of k-points or wave vectors.

## Powder patterns and thermal motion of polymorph S3

DFT here is VASP in r²SCAN+rVV10.

The phonons here are calculated in the learned interatomic potential that was used for the structure search.

A powder pattern is how a laboratory would recognise the phase. The lines' places follow from the cell by Bragg's law, λ = 2d sin θ, and their strengths from the structure factor F = Σ f·exp(−2π² g·U·g)·exp(2πi g·r), summed over the atoms. Here g is the reciprocal vector of length 1/d, r an atom's place, U its tensor of mean square displacements, and f its scattering strength. For X-rays f starts at the atomic number and falls with sin θ/λ, and for neutrons it's a fixed length, which doesn't grow with the atomic number. Both come from standard tables for neutral, natural atoms. The wavelength is set to λ = 1.5406 Å (copper Kα₁) throughout.

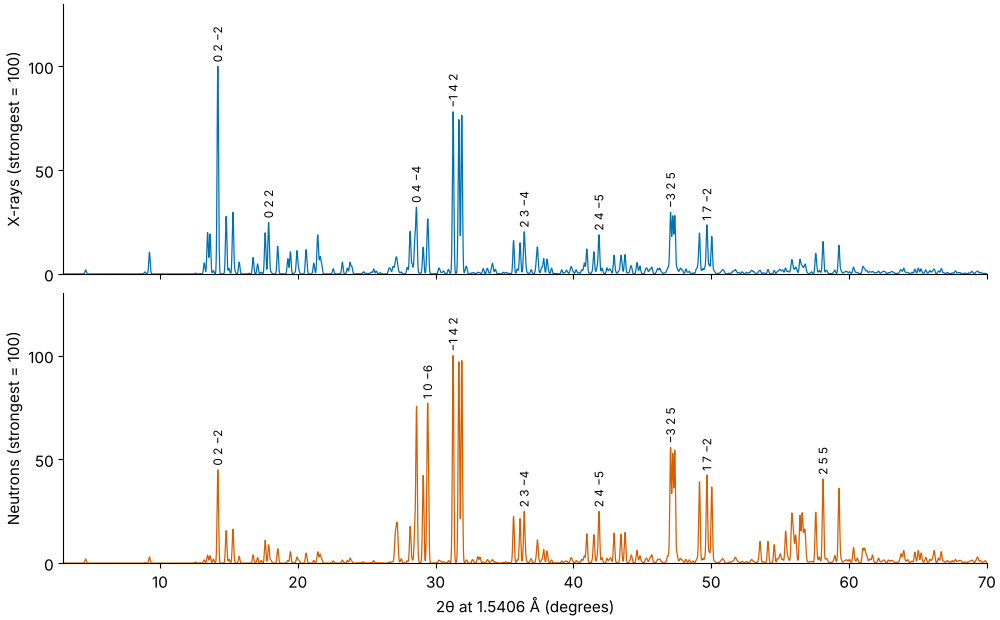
The calculated powder pattern of S3, for X-rays (top) and neutrons (bottom). Lines are given a full width of 0.12°, and some strong peaks are labelled, in the conventional cell of S3, by the reflection that adds the most at their top.

### Polymorph S3

DFT's static cell, in P1, has a = 6.587, b = 13.673 and c = 19.596 Å, with α = 103.1°, β = 96.2° and γ = 95.5°. The thermal strain comes from the learned potential's phonons in twelve strained cells. To first order it is the elastic compliance times Σ E·γ/V, where E is a mode's energy with its zero-point part, γ its Grüneisen tensor and V the volume. At 300 K that gives 1.20%, 1.38% and 1.09% along a, b and c. The cell then has a = 6.666, b = 13.862 and c = 19.810 Å, with α = 103.1°, β = 96.1° and γ = 95.8°, which is 3.7% larger in volume. The fractional coordinates are left as DFT's.

#### Thermal motion

An atom of mass m has U = Σ E·e·e*/(m·ω²), averaged over the mesh's wave vectors and summed over the branches, where E is a mode's energy with its zero-point part and e the atom's part of its eigenvector. These come from the learned potential's harmonic phonons, on a mesh of 12×6×4. A finite mesh misses a little of the longest waves' motion. At 300 K the distinct sites have the following, in Å², with B = 8π²U for the mean.

| Element and Wyckoff letter | x | y | z | Least U | Middle | Greatest | Mean U | B |
| --- | --- | --- | --- | --- | --- | --- | --- | --- |
| Se a | 0.1115 | 0.3061 | 0.1076 | 0.0176 | 0.0182 | 0.0196 | 0.0185 | 1.46 |
| Se a | 0.0102 | 0.7623 | 0.0600 | 0.0176 | 0.0180 | 0.0197 | 0.0184 | 1.45 |
| Br a | 0.5844 | 0.4936 | 0.9192 | 0.0190 | 0.0351 | 0.0479 | 0.0340 | 2.69 |
| Br a | 0.8757 | 0.4217 | 0.3470 | 0.0187 | 0.0212 | 0.0348 | 0.0249 | 1.97 |
| Br a | 0.6023 | 0.4118 | 0.5916 | 0.0204 | 0.0333 | 0.0376 | 0.0304 | 2.40 |
| Br a | 0.5927 | 0.8749 | 0.7894 | 0.0182 | 0.0206 | 0.0293 | 0.0227 | 1.79 |
| Br a | 0.0886 | 0.7810 | 0.6998 | 0.0209 | 0.0320 | 0.0383 | 0.0304 | 2.40 |
| Br a | 0.5642 | 0.5966 | 0.2798 | 0.0189 | 0.0202 | 0.0371 | 0.0254 | 2.01 |
| Br a | 0.1201 | 0.6024 | 0.0151 | 0.0178 | 0.0328 | 0.0363 | 0.0289 | 2.29 |
| Br a | 0.0020 | 0.4954 | 0.1733 | 0.0173 | 0.0216 | 0.0380 | 0.0256 | 2.03 |
| Br a | 0.5176 | 0.6961 | 0.6190 | 0.0204 | 0.0335 | 0.0419 | 0.0319 | 2.52 |
| Br a | 0.0697 | 0.6779 | 0.3655 | 0.0200 | 0.0381 | 0.0411 | 0.0331 | 2.61 |
| Br a | 0.6940 | 0.5876 | 0.7702 | 0.0208 | 0.0315 | 0.0389 | 0.0304 | 2.40 |
| Br a | 0.4467 | 0.4124 | 0.0873 | 0.0172 | 0.0222 | 0.0363 | 0.0253 | 2.00 |
| Br a | 0.0914 | 0.3286 | 0.5058 | 0.0195 | 0.0343 | 0.0449 | 0.0329 | 2.60 |
| Br a | 0.4529 | 0.5066 | 0.4286 | 0.0201 | 0.0362 | 0.0381 | 0.0315 | 2.49 |
| Br a | 0.2235 | 0.1458 | 0.0629 | 0.0181 | 0.0306 | 0.0377 | 0.0288 | 2.27 |
| Br a | 0.9624 | 0.5929 | 0.5194 | 0.0189 | 0.0328 | 0.0447 | 0.0321 | 2.54 |
| Br a | 0.2673 | 0.6731 | 0.8514 | 0.0204 | 0.0325 | 0.0453 | 0.0327 | 2.58 |
| Br a | 0.3236 | 0.3122 | 0.2429 | 0.0187 | 0.0226 | 0.0322 | 0.0245 | 1.93 |
| Br a | 0.0750 | 0.4141 | 0.8334 | 0.0204 | 0.0345 | 0.0374 | 0.0308 | 2.43 |
| Br a | 0.1875 | 0.4945 | 0.6814 | 0.0181 | 0.0200 | 0.0302 | 0.0228 | 1.80 |
| Br a | 0.7913 | 0.2269 | 0.1535 | 0.0169 | 0.0200 | 0.0367 | 0.0246 | 1.94 |
| Br a | 0.5367 | 0.2222 | 0.4045 | 0.0187 | 0.0335 | 0.0428 | 0.0317 | 2.50 |
| Br a | 0.6808 | 0.0395 | 0.9645 | 0.0190 | 0.0339 | 0.0456 | 0.0328 | 2.59 |
| Br a | 0.7718 | 0.8787 | 0.3001 | 0.0186 | 0.0214 | 0.0359 | 0.0253 | 2.00 |
| Br a | 0.7072 | 0.9553 | 0.6376 | 0.0206 | 0.0349 | 0.0376 | 0.0310 | 2.45 |
| Br a | 0.4920 | 0.3313 | 0.7437 | 0.0176 | 0.0204 | 0.0315 | 0.0232 | 1.83 |
| Br a | 0.9902 | 0.2368 | 0.6567 | 0.0205 | 0.0349 | 0.0415 | 0.0323 | 2.55 |
| Br a | 0.4608 | 0.0527 | 0.2328 | 0.0186 | 0.0203 | 0.0366 | 0.0252 | 1.99 |
| Br a | 0.9279 | 0.3170 | 0.9981 | 0.0189 | 0.0377 | 0.0392 | 0.0319 | 2.52 |
| Br a | 0.8238 | 0.7718 | 0.9508 | 0.0190 | 0.0340 | 0.0359 | 0.0297 | 2.34 |
| Br a | 0.4162 | 0.1525 | 0.5730 | 0.0198 | 0.0326 | 0.0463 | 0.0329 | 2.60 |
| Br a | 0.9651 | 0.1350 | 0.3207 | 0.0193 | 0.0387 | 0.0389 | 0.0323 | 2.55 |
| Br a | 0.7896 | 0.1329 | 0.8143 | 0.0196 | 0.0357 | 0.0400 | 0.0318 | 2.51 |
| Br a | 0.3436 | 0.8696 | 0.0405 | 0.0177 | 0.0212 | 0.0360 | 0.0250 | 1.97 |
| Br a | 0.1980 | 0.8738 | 0.5503 | 0.0196 | 0.0368 | 0.0449 | 0.0337 | 2.66 |
| Br a | 0.3463 | 0.9609 | 0.3810 | 0.0195 | 0.0386 | 0.0427 | 0.0336 | 2.65 |
| Br a | 0.2221 | 0.7663 | 0.1951 | 0.0183 | 0.0225 | 0.0370 | 0.0260 | 2.05 |
| Br a | 0.8537 | 0.0484 | 0.4730 | 0.0191 | 0.0360 | 0.0456 | 0.0336 | 2.65 |
| Br a | 0.3632 | 0.2171 | 0.8967 | 0.0198 | 0.0327 | 0.0492 | 0.0339 | 2.68 |
| Br a | 0.8968 | 0.9528 | 0.1257 | 0.0176 | 0.0219 | 0.0360 | 0.0251 | 1.99 |
| Br a | 0.1721 | 0.9582 | 0.8767 | 0.0197 | 0.0327 | 0.0362 | 0.0295 | 2.33 |
| Br a | 0.2892 | 0.0377 | 0.7256 | 0.0174 | 0.0206 | 0.0310 | 0.0230 | 1.82 |
| Br a | 0.6871 | 0.6837 | 0.1064 | 0.0170 | 0.0199 | 0.0374 | 0.0247 | 1.95 |
| Br a | 0.6472 | 0.7669 | 0.4523 | 0.0182 | 0.0319 | 0.0456 | 0.0319 | 2.52 |
| Lu a | 0.6682 | 0.4126 | 0.2173 | 0.0180 | 0.0187 | 0.0273 | 0.0213 | 1.69 |
| Lu a | 0.5655 | 0.8687 | 0.1706 | 0.0178 | 0.0188 | 0.0264 | 0.0210 | 1.66 |
| Ta a | 0.2910 | 0.3129 | 0.6130 | 0.0170 | 0.0201 | 0.0226 | 0.0199 | 1.57 |
| Ta a | 0.3885 | 0.5117 | 0.8117 | 0.0168 | 0.0202 | 0.0232 | 0.0201 | 1.59 |
| Ta a | 0.7679 | 0.6056 | 0.4104 | 0.0169 | 0.0195 | 0.0212 | 0.0192 | 1.51 |
| Ta a | 0.3935 | 0.8570 | 0.6580 | 0.0174 | 0.0209 | 0.0225 | 0.0203 | 1.60 |
| Ta a | 0.4864 | 0.0563 | 0.8567 | 0.0174 | 0.0190 | 0.0225 | 0.0196 | 1.55 |
| Ta a | 0.6610 | 0.0616 | 0.3637 | 0.0172 | 0.0191 | 0.0217 | 0.0193 | 1.52 |

| T (K) | Mean U of Se | Mean U of Br | Mean U of Lu | Mean U of Ta |
| --- | --- | --- | --- | --- |
| 0 | 0.0019 | 0.0029 | 0.0017 | 0.0014 |
| 100 | 0.0066 | 0.0102 | 0.0073 | 0.0068 |
| 200 | 0.0124 | 0.0196 | 0.0142 | 0.0132 |
| 300 | 0.0184 | 0.0292 | 0.0212 | 0.0197 |
| 400 | 0.0245 | 0.0388 | 0.0282 | 0.0263 |
| 600 | 0.0366 | 0.0581 | 0.0422 | 0.0393 |
| 900 | 0.0549 | 0.0871 | 0.0633 | 0.0590 |

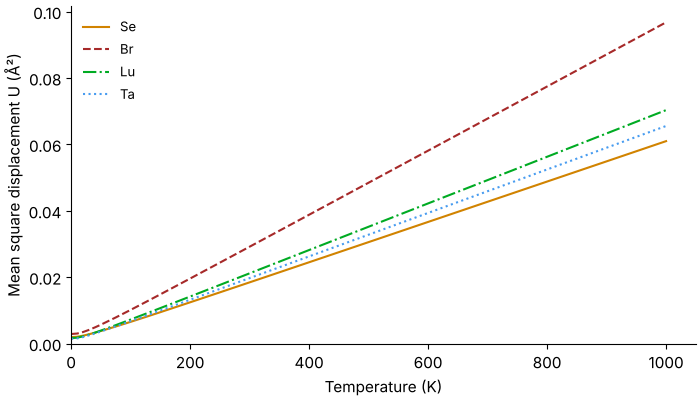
The harmonic mean square displacement along one direction in S3, averaged over directions and over each element's atoms. What remains at 0 K is zero-point motion.

#### The strongest X-ray line, worked through

For 0 2 −2, d = 6.2313 Å, so 2θ = 14.20° and sin θ/λ = 0.0802 per Å. Each element's sum is over its atoms in the calculated cell of 54, and holds their phases and thermal factors.

| Element | f (electrons) | Sum, real part | Imaginary part |
| --- | --- | --- | --- |
| Se | 32.27 | −1.608 | 1.156 |
| Br | 33.28 | −1.956 | 1.459 |
| Lu | 68.08 | −1.548 | 1.224 |
| Ta | 70.11 | −4.742 | 3.573 |

Adding f times each sum gives |F| = 695.6 electrons. The line's strength is |F|² times the number of equivalent reflections, 2, times the Lorentz and polarisation factor (1 + cos²2θ)/(sin²θ·cos θ) = 127.9. Neutrons have the same form without the factor 1 + cos²2θ.

#### Lines

From 2θ = 3.1° to 70°, 239 distinct reflections reach 1% of the strongest for X-rays or for neutrons. These are the 150 strongest. Reflections that overlap are listed apart.

| h k l | d (Å) | 2θ (°) | Equivalents | X-ray F (electrons) | X-ray strength (strongest = 100) | Neutron F (fm) | Neutron strength (strongest = 100) |
| --- | --- | --- | --- | --- | --- | --- | --- |
| 0 0 2 | 9.5617 | 9.24 | 2 | 146.2 | 10.5 | 14.7 | 3.0 |
| 0 2 0 | 6.6939 | 13.22 | 2 | 149.8 | 5.4 | 15.2 | 1.6 |
| 1 0 0 | 6.5735 | 13.46 | 2 | 294.2 | 19.9 | 24.4 | 3.9 |
| 1 0 −1 | 6.4863 | 13.64 | 2 | 293.1 | 19.3 | 23.6 | 3.5 |
| 0 2 −2 | 6.2313 | 14.20 | 2 | 695.6 | 100.0 | 87.6 | 45.0 |
| 1 0 1 | 5.9778 | 14.81 | 2 | 383.0 | 27.8 | 53.9 | 15.7 |
| 1 0 −2 | 5.7866 | 15.30 | 2 | 409.7 | 29.8 | 56.9 | 16.4 |
| 1 1 0 | 5.6213 | 15.75 | 2 | 185.3 | 5.7 | 25.9 | 3.2 |
| 0 1 3 | 5.2840 | 16.76 | 2 | 228.9 | 7.7 | 30.3 | 3.9 |
| 1 −1 2 | 5.1848 | 17.09 | 2 | 185.5 | 4.9 | 25.8 | 2.7 |
| 1 −2 0 | 5.0245 | 17.64 | 2 | 387.7 | 19.9 | 53.7 | 11.1 |
| 1 −2 1 | 4.9567 | 17.88 | 2 | 285.5 | 10.5 | 23.1 | 2.0 |
| 0 2 2 | 4.9533 | 17.89 | 2 | 336.8 | 14.6 | 43.2 | 6.9 |
| 0 0 4 | 4.7808 | 18.54 | 2 | 328.3 | 12.9 | 42.4 | 6.2 |
| 1 −2 2 | 4.5999 | 19.28 | 2 | 256.2 | 7.3 | 19.5 | 1.2 |
| 1 2 −1 | 4.5556 | 19.47 | 2 | 314.3 | 10.7 | 41.8 | 5.5 |
| 1 2 −2 | 4.4486 | 19.94 | 2 | 248.4 | 6.4 | 16.0 | 0.8 |
| 1 1 2 | 4.4477 | 19.95 | 2 | 213.0 | 4.7 | 25.4 | 1.9 |
| −1 2 2 | 4.3099 | 20.59 | 2 | 292.1 | 8.2 | 34.4 | 3.4 |
| 1 0 3 | 4.3003 | 20.64 | 2 | 221.3 | 4.7 | 26.4 | 2.0 |
| 0 1 4 | 4.1947 | 21.16 | 2 | 238.5 | 5.2 | 22.1 | 1.3 |
| 0 2 3 | 4.1458 | 21.42 | 2 | 272.2 | 6.6 | 25.1 | 1.7 |
| 1 2 −3 | 4.1400 | 21.45 | 2 | 222.8 | 4.4 | 11.8 | 0.4 |
| 1 0 −4 | 4.1358 | 21.47 | 2 | 295.7 | 7.7 | 34.8 | 3.2 |
| 0 3 1 | 4.1318 | 21.49 | 2 | 173.1 | 2.6 | 19.6 | 1.0 |
| 1 −2 3 | 4.1068 | 21.62 | 2 | 301.3 | 7.9 | 39.6 | 4.0 |
| 1 2 1 | 4.0858 | 21.73 | 2 | 227.9 | 4.5 | 27.7 | 2.0 |
| 0 1 −5 | 3.9355 | 22.57 | 2 | 178.8 | 2.5 | 21.3 | 1.1 |
| 0 0 5 | 3.8247 | 23.24 | 2 | 271.7 | 5.5 | 25.6 | 1.5 |
| 1 −1 4 | 3.7668 | 23.60 | 2 | 192.0 | 2.7 | 23.7 | 1.2 |
| 1 2 −4 | 3.7365 | 23.79 | 2 | 275.3 | 5.4 | 31.5 | 2.1 |
| 0 3 2 | 3.7163 | 23.93 | 2 | 221.5 | 3.5 | 20.3 | 0.9 |
| 1 3 0 | 3.4894 | 25.51 | 2 | 196.5 | 2.4 | 24.9 | 1.2 |
| 0 4 0 | 3.3469 | 26.61 | 2 | 208.8 | 2.5 | 16.8 | 0.5 |
| −1 2 4 | 3.3345 | 26.71 | 2 | 198.4 | 2.2 | 2.0 | 0.0 |
| 1 1 4 | 3.3090 | 26.92 | 2 | 194.8 | 2.1 | 3.0 | 0.0 |
| 2 −1 0 | 3.2916 | 27.07 | 2 | 255.3 | 3.5 | 85.0 | 12.1 |
| 0 1 −6 | 3.2832 | 27.14 | 2 | 249.3 | 3.4 | 25.9 | 1.1 |
| −1 1 5 | 3.2792 | 27.17 | 2 | 261.9 | 3.7 | 86.3 | 12.4 |
| 1 2 3 | 3.2704 | 27.25 | 2 | 258.5 | 3.6 | 86.1 | 12.2 |
| 0 2 −6 | 3.1903 | 27.94 | 2 | 214.5 | 2.3 | 20.7 | 0.7 |
| 0 4 1 | 3.1701 | 28.13 | 2 | 259.0 | 3.4 | 25.1 | 1.0 |
| −1 3 3 | 3.1663 | 28.16 | 2 | 559.4 | 15.7 | 100.9 | 15.8 |
| 1 −4 0 | 3.1511 | 28.30 | 2 | 227.2 | 2.6 | 24.6 | 0.9 |
| 1 −4 2 | 3.1487 | 28.32 | 2 | 206.9 | 2.1 | 18.9 | 0.5 |
| 1 0 5 | 3.1305 | 28.49 | 2 | 554.7 | 15.0 | 100.0 | 15.1 |
| 2 1 −2 | 3.1196 | 28.59 | 2 | 496.5 | 11.9 | 87.1 | 11.4 |
| 0 4 −4 | 3.1157 | 28.63 | 2 | 668.6 | 21.6 | 209.9 | 66.2 |
| 2 −2 1 | 3.0659 | 29.10 | 2 | 526.3 | 12.9 | 170.6 | 42.3 |
| 1 3 2 | 3.0354 | 29.40 | 2 | 559.5 | 14.3 | 175.5 | 44.0 |
| 1 0 −6 | 3.0298 | 29.46 | 2 | 565.2 | 14.5 | 176.4 | 44.3 |
| 1 −4 3 | 3.0269 | 29.49 | 2 | 230.7 | 2.4 | 14.6 | 0.3 |
| 1 2 −6 | 2.9540 | 30.23 | 2 | 236.8 | 2.4 | 29.3 | 1.2 |
| −1 4 2 | 2.8578 | 31.27 | 2 | 1393.0 | 77.5 | 280.5 | 100.0 |
| 1 −1 6 | 2.8213 | 31.69 | 2 | 1384.5 | 74.4 | 279.9 | 97.2 |
| 2 2 −3 | 2.8028 | 31.90 | 2 | 1407.2 | 75.8 | 282.4 | 97.7 |
| 0 2 −7 | 2.7730 | 32.26 | 2 | 261.6 | 2.6 | 27.5 | 0.9 |
| 1 4 1 | 2.7071 | 33.06 | 2 | 90.1 | 0.3 | 49.8 | 2.8 |
| 1 1 −7 | 2.6943 | 33.22 | 2 | 92.0 | 0.3 | 49.4 | 2.8 |
| −2 2 4 | 2.6254 | 34.12 | 2 | 281.9 | 2.6 | 22.8 | 0.6 |
| 2 −1 4 | 2.6224 | 34.16 | 2 | 252.9 | 2.1 | 30.4 | 1.0 |
| 2 1 3 | 2.6093 | 34.34 | 2 | 260.4 | 2.2 | 20.3 | 0.4 |
| −1 5 1 | 2.5157 | 35.66 | 2 | 717.5 | 15.5 | 148.4 | 21.9 |
| 2 3 0 | 2.4974 | 35.93 | 2 | 286.6 | 2.4 | 39.9 | 1.6 |
| 1 −2 7 | 2.4838 | 36.13 | 2 | 711.2 | 14.8 | 147.5 | 21.2 |
| −2 4 1 | 2.4659 | 36.41 | 2 | 396.5 | 4.5 | 62.7 | 3.8 |
| 2 3 −4 | 2.4640 | 36.44 | 2 | 699.8 | 14.0 | 145.4 | 20.2 |
| 0 1 −8 | 2.4575 | 36.53 | 2 | 259.3 | 1.9 | 46.9 | 2.1 |
| 2 −1 5 | 2.4087 | 37.30 | 2 | 331.0 | 3.0 | 39.7 | 1.4 |
| 2 −4 3 | 2.4029 | 37.39 | 2 | 625.5 | 10.6 | 105.7 | 10.2 |
| −2 4 2 | 2.3840 | 37.70 | 2 | 343.7 | 3.1 | 41.2 | 1.5 |
| 1 5 0 | 2.3752 | 37.85 | 2 | 523.1 | 7.2 | 83.0 | 6.2 |
| 1 2 −8 | 2.3607 | 38.09 | 2 | 508.0 | 6.7 | 80.2 | 5.7 |
| 0 3 6 | 2.3414 | 38.42 | 2 | 317.3 | 2.6 | 40.6 | 1.4 |
| 0 1 8 | 2.2611 | 39.84 | 2 | 345.0 | 2.8 | 47.3 | 1.8 |
| 2 2 −7 | 2.2097 | 40.80 | 2 | 353.1 | 2.8 | 57.8 | 2.6 |
| 1 −6 0 | 2.2008 | 40.97 | 2 | 712.2 | 11.2 | 133.9 | 13.9 |
| 1 −3 8 | 2.1747 | 41.49 | 2 | 701.6 | 10.6 | 132.6 | 13.3 |
| 3 0 −3 | 2.1621 | 41.74 | 2 | 302.7 | 1.9 | 53.5 | 2.1 |
| 2 4 −5 | 2.1566 | 41.85 | 2 | 807.2 | 13.7 | 156.6 | 18.3 |
| 2 −3 6 | 2.1556 | 41.87 | 2 | 355.3 | 2.7 | 62.5 | 2.9 |
| −2 4 4 | 2.1550 | 41.89 | 2 | 323.2 | 2.2 | 66.3 | 3.3 |
| 0 5 4 | 2.1284 | 42.44 | 2 | 351.0 | 2.5 | 49.9 | 1.8 |
| 2 −5 4 | 2.1039 | 42.95 | 2 | 643.6 | 8.2 | 138.6 | 13.7 |
| 1 6 −1 | 2.0810 | 43.45 | 2 | 640.4 | 7.9 | 137.5 | 13.2 |
| 1 3 −9 | 2.0672 | 43.76 | 2 | 637.3 | 7.7 | 138.0 | 13.1 |
| 2 2 −8 | 2.0504 | 44.13 | 2 | 330.1 | 2.0 | 40.1 | 1.1 |
| 1 1 8 | 2.0476 | 44.20 | 2 | 341.9 | 2.2 | 56.4 | 2.2 |
| 2 −1 7 | 2.0300 | 44.60 | 2 | 350.6 | 2.2 | 71.7 | 3.4 |
| 2 5 −2 | 2.0201 | 44.83 | 2 | 327.4 | 1.9 | 56.6 | 2.1 |
| −1 5 5 | 1.9892 | 45.57 | 2 | 351.1 | 2.1 | 63.8 | 2.6 |
| 2 −6 1 | 1.9841 | 45.69 | 2 | 423.2 | 3.1 | 77.8 | 3.9 |
| 0 1 −10 | 1.9601 | 46.28 | 2 | 346.0 | 2.0 | 50.9 | 1.6 |
| 3 2 −5 | 1.9384 | 46.83 | 2 | 331.9 | 1.8 | 64.5 | 2.6 |
| −1 3 8 | 1.9326 | 46.98 | 2 | 365.6 | 2.2 | 51.0 | 1.6 |
| −3 2 5 | 1.9297 | 47.05 | 2 | 1311.7 | 27.9 | 297.8 | 54.0 |
| 0 3 8 | 1.9237 | 47.21 | 2 | 1245.6 | 24.9 | 287.4 | 50.0 |
| 1 3 7 | 1.9236 | 47.21 | 2 | 360.0 | 2.1 | 48.2 | 1.4 |
| 3 1 3 | 1.9180 | 47.36 | 2 | 1311.9 | 27.5 | 297.9 | 53.4 |
| 3 3 −3 | 1.9119 | 47.52 | 2 | 327.0 | 1.7 | 64.7 | 2.5 |
| −3 4 3 | 1.8550 | 49.07 | 2 | 401.1 | 2.4 | 54.8 | 1.7 |
| 2 −6 5 | 1.8522 | 49.15 | 2 | 1137.8 | 19.0 | 261.6 | 38.7 |
| 0 5 6 | 1.8437 | 49.39 | 2 | 403.7 | 2.4 | 61.5 | 2.1 |
| 3 −1 5 | 1.8390 | 49.53 | 2 | 399.5 | 2.3 | 54.3 | 1.6 |
| 1 7 −2 | 1.8335 | 49.69 | 2 | 1104.7 | 17.5 | 255.8 | 36.3 |
| 0 1 10 | 1.8325 | 49.71 | 2 | 401.2 | 2.3 | 62.0 | 2.1 |
| 3 0 −7 | 1.8318 | 49.73 | 2 | 536.7 | 4.1 | 92.8 | 4.8 |
| 3 3 1 | 1.8273 | 49.87 | 2 | 540.4 | 4.1 | 92.7 | 4.7 |
| 1 4 −10 | 1.8213 | 50.04 | 2 | 1091.1 | 16.8 | 254.1 | 35.4 |
| 1 −8 2 | 1.7100 | 53.55 | 2 | 323.2 | 1.3 | 138.1 | 9.4 |
| 1 −5 10 | 1.6933 | 54.12 | 2 | 336.0 | 1.3 | 140.6 | 9.5 |
| 2 6 −7 | 1.6802 | 54.58 | 2 | 278.3 | 0.9 | 129.4 | 8.0 |
| −2 4 8 | 1.6673 | 55.03 | 2 | 179.4 | 0.4 | 72.3 | 2.5 |
| −3 6 1 | 1.6571 | 55.40 | 2 | 397.0 | 1.8 | 166.0 | 12.8 |
| 2 2 8 | 1.6545 | 55.50 | 2 | 177.7 | 0.4 | 71.9 | 2.4 |
| 4 −2 0 | 1.6458 | 55.81 | 2 | 450.8 | 2.2 | 99.4 | 4.5 |
| 0 7 4 | 1.6448 | 55.85 | 2 | 456.0 | 2.3 | 175.9 | 14.2 |
| 2 −7 6 | 1.6440 | 55.88 | 2 | 470.1 | 2.4 | 106.3 | 5.2 |
| 3 −3 7 | 1.6417 | 55.97 | 2 | 403.5 | 1.8 | 168.0 | 12.9 |
| −2 5 7 | 1.6375 | 56.12 | 2 | 369.0 | 1.5 | 144.2 | 9.5 |
| −1 3 10 | 1.6369 | 56.14 | 2 | 278.2 | 0.8 | 72.5 | 2.4 |
| 2 4 6 | 1.6352 | 56.21 | 2 | 316.4 | 1.1 | 68.6 | 2.1 |
| 0 1 −12 | 1.6290 | 56.44 | 2 | 470.9 | 2.4 | 178.7 | 14.4 |
| 1 8 −3 | 1.6289 | 56.45 | 2 | 512.4 | 2.8 | 118.0 | 6.3 |
| 3 5 −1 | 1.6251 | 56.59 | 2 | 370.5 | 1.5 | 160.6 | 11.6 |
| 3 2 −9 | 1.6244 | 56.61 | 2 | 381.3 | 1.5 | 161.8 | 11.8 |
| 2 1 9 | 1.6216 | 56.72 | 2 | 370.3 | 1.5 | 145.5 | 9.5 |
| 4 1 −3 | 1.6196 | 56.80 | 2 | 289.8 | 0.9 | 130.6 | 7.6 |
| 1 5 −11 | 1.6184 | 56.84 | 2 | 498.1 | 2.6 | 115.3 | 5.9 |
| 4 −3 1 | 1.5994 | 57.58 | 2 | 961.3 | 9.5 | 231.5 | 23.4 |
| −4 2 4 | 1.5927 | 57.85 | 2 | 379.5 | 1.5 | 81.3 | 2.9 |
| −2 1 11 | 1.5862 | 58.11 | 2 | 885.2 | 7.9 | 217.7 | 20.5 |
| 2 5 5 | 1.5858 | 58.12 | 2 | 893.9 | 8.0 | 218.4 | 20.6 |
| 4 −1 3 | 1.5647 | 58.98 | 2 | 386.1 | 1.4 | 81.8 | 2.8 |
| 0 8 −8 | 1.5578 | 59.27 | 2 | 1161.8 | 12.9 | 285.5 | 34.1 |
| 4 −4 2 | 1.5329 | 60.33 | 2 | 519.6 | 2.5 | 124.9 | 6.4 |
| 1 −9 3 | 1.5267 | 60.60 | 2 | 160.6 | 0.2 | 72.3 | 2.1 |
| 2 6 4 | 1.5177 | 61.00 | 2 | 451.5 | 1.8 | 112.4 | 5.1 |
| 2 0 −12 | 1.5149 | 61.13 | 2 | 447.8 | 1.8 | 112.1 | 5.0 |
| 1 −6 11 | 1.5132 | 61.20 | 2 | 168.9 | 0.3 | 74.4 | 2.2 |
| −2 7 5 | 1.5111 | 61.30 | 2 | 387.8 | 1.3 | 75.8 | 2.3 |
| 2 −1 11 | 1.4925 | 62.14 | 2 | 376.6 | 1.2 | 73.1 | 2.1 |
| −4 2 7 | 1.4580 | 63.79 | 2 | 344.5 | 1.0 | 86.4 | 2.8 |
| 4 1 4 | 1.4547 | 63.94 | 2 | 318.6 | 0.8 | 78.7 | 2.3 |
| 4 −5 3 | 1.4540 | 63.98 | 2 | 486.4 | 1.9 | 101.3 | 3.8 |
| 2 7 3 | 1.4381 | 64.78 | 2 | 530.6 | 2.2 | 119.9 | 5.3 |
| 2 1 −13 | 1.4331 | 65.03 | 2 | 511.6 | 2.0 | 116.9 | 5.0 |
| −2 8 4 | 1.4289 | 65.24 | 2 | 419.6 | 1.4 | 105.5 | 4.0 |
| 2 −2 12 | 1.4107 | 66.19 | 2 | 413.2 | 1.3 | 105.1 | 3.9 |
| 4 4 −6 | 1.4014 | 66.69 | 2 | 467.4 | 1.6 | 113.7 | 4.6 |

### Limits

As a test, six supercells were drawn from the harmonic phonons' own distribution of displacements, with zero-point motion. This is the rms force that the harmonic constants miss in them, as a share of the whole, at the first of 100, 300 and 600 K where it passes 40%. The test's supercell is smaller than the phonons', and has harmonic constants of its own. A large share need not shift an element's mean frequency much.

| T (K) | All atoms of S3 | Se | Br | Lu | Ta |
| --- | --- | --- | --- | --- | --- |
| 600 | 38% | 32% | 39% | 43% | 34% |

Texture, absorption, anomalous scattering and diffuse scattering are left out. For Lu in S3 43% of the rms force isn't harmonic at 600 K, so that element's motion is rough from there. No separate long-range electric term is added to the phonons, so the splitting of longitudinal from transverse optical modes is missing at Γ and rough near it.

## Local structure and the atoms' vibrations of polymorph S3

The phonons here are calculated in the learned interatomic potential that was used for the structure search.

Total scattering and X-ray absorption fine structure see distances between atoms, blurred by vibration. Neighbours tend to move together, so the blur is less than their separate motions would give. For two atoms joined by the unit vector d, the mean square relative displacement is σ² = d·U₁·d + d·U₂·d − 2⟨(d·u₁)(d·u₂)⟩, where U is an atom's own mean square displacement and the last term is summed over all the phonons with their phases.

### Polymorph S3

The phonons are the learned potential's, from a supercell of 1242 atoms and a mesh of 12×6×4 wave vectors. Distances are those of its static structure, with no thermal expansion.

#### Near contacts

Each row is a set of contacts that symmetry makes equal, in the first shell of its two elements. Two elements are listed if their shortest distance is within 1.25 times the larger of their nearest-neighbour distances. A shell ends at the widest gap in their distances that begins within 1.35 times the shortest. σ² is in Å². The last column is the share of the two atoms' separate motion at 300 K that their moving together removes.

| Pair | Length (Å) | In the primitive cell | σ² at 20 K | σ² at 100 K | σ² at 200 K | σ² at 300 K | σ² at 450 K | σ² at 600 K | Correlation |
| --- | --- | --- | --- | --- | --- | --- | --- | --- | --- |
| Se–Br | 2.356 | 1 | 0.0017 | 0.0018 | 0.0025 | 0.0033 | 0.0047 | 0.0061 | 91% |
| Se–Br | 2.366 | 1 | 0.0017 | 0.0019 | 0.0025 | 0.0034 | 0.0048 | 0.0063 | 91% |
| Se–Br | 2.367 | 1 | 0.0017 | 0.0019 | 0.0025 | 0.0034 | 0.0049 | 0.0064 | 91% |
| Se–Br | 2.370 | 1 | 0.0017 | 0.0019 | 0.0026 | 0.0034 | 0.0049 | 0.0064 | 91% |
| Se–Br | 2.569 | 1 | 0.0023 | 0.0030 | 0.0047 | 0.0066 | 0.0097 | 0.0127 | 82% |
| Se–Br | 2.588 | 1 | 0.0024 | 0.0032 | 0.0050 | 0.0071 | 0.0103 | 0.0137 | 81% |
| Se–Br | 2.590 | 1 | 0.0024 | 0.0032 | 0.0050 | 0.0071 | 0.0104 | 0.0138 | 80% |
| Se–Br | 2.604 | 1 | 0.0025 | 0.0032 | 0.0052 | 0.0073 | 0.0107 | 0.0142 | 79% |
| Se–Br | 2.801 | 1 | 0.0029 | 0.0039 | 0.0065 | 0.0093 | 0.0137 | 0.0181 | 76% |
| Se–Br | 2.824 | 1 | 0.0030 | 0.0042 | 0.0071 | 0.0102 | 0.0151 | 0.0200 | 75% |
| Se–Br | 2.827 | 1 | 0.0030 | 0.0043 | 0.0072 | 0.0104 | 0.0153 | 0.0203 | 75% |
| Se–Br | 2.833 | 1 | 0.0030 | 0.0042 | 0.0071 | 0.0103 | 0.0151 | 0.0200 | 74% |
| Lu–Br | 2.668 | 1 | 0.0018 | 0.0021 | 0.0033 | 0.0047 | 0.0068 | 0.0090 | 88% |
| Lu–Br | 2.669 | 1 | 0.0018 | 0.0022 | 0.0033 | 0.0047 | 0.0069 | 0.0090 | 88% |
| Lu–Br | 2.673 | 1 | 0.0018 | 0.0022 | 0.0034 | 0.0048 | 0.0069 | 0.0092 | 88% |
| Lu–Br | 2.674 | 1 | 0.0018 | 0.0022 | 0.0034 | 0.0048 | 0.0070 | 0.0093 | 88% |
| Lu–Br | 2.700 | 1 | 0.0018 | 0.0023 | 0.0037 | 0.0053 | 0.0077 | 0.0102 | 88% |
| Lu–Br | 2.706 | 1 | 0.0019 | 0.0024 | 0.0038 | 0.0054 | 0.0079 | 0.0104 | 87% |
| Lu–Br | 2.708 | 1 | 0.0019 | 0.0024 | 0.0038 | 0.0054 | 0.0079 | 0.0105 | 86% |
| Lu–Br | 2.710 | 1 | 0.0019 | 0.0024 | 0.0039 | 0.0055 | 0.0081 | 0.0107 | 87% |
| Lu–Br | 2.794 | 1 | 0.0022 | 0.0032 | 0.0054 | 0.0078 | 0.0115 | 0.0153 | 80% |
| Lu–Br | 2.796 | 1 | 0.0023 | 0.0032 | 0.0055 | 0.0079 | 0.0117 | 0.0155 | 82% |
| Lu–Br | 2.807 | 1 | 0.0023 | 0.0033 | 0.0057 | 0.0082 | 0.0121 | 0.0161 | 80% |
| Lu–Br | 2.811 | 1 | 0.0023 | 0.0034 | 0.0058 | 0.0084 | 0.0123 | 0.0163 | 81% |
| Ta–Br | 2.400 | 1 | 0.0012 | 0.0012 | 0.0016 | 0.0022 | 0.0030 | 0.0040 | 95% |
| Ta–Br | 2.400 | 1 | 0.0012 | 0.0012 | 0.0016 | 0.0022 | 0.0031 | 0.0040 | 95% |
| Ta–Br | 2.400 | 1 | 0.0012 | 0.0012 | 0.0016 | 0.0022 | 0.0031 | 0.0040 | 95% |
| Ta–Br | 2.401 | 1 | 0.0012 | 0.0012 | 0.0016 | 0.0022 | 0.0031 | 0.0040 | 95% |
| Ta–Br | 2.402 | 1 | 0.0012 | 0.0012 | 0.0016 | 0.0022 | 0.0030 | 0.0040 | 94% |
| Ta–Br | 2.403 | 1 | 0.0012 | 0.0012 | 0.0016 | 0.0022 | 0.0031 | 0.0040 | 94% |
| Ta–Br | 2.407 | 1 | 0.0012 | 0.0013 | 0.0017 | 0.0022 | 0.0031 | 0.0041 | 94% |
| Ta–Br | 2.407 | 1 | 0.0012 | 0.0013 | 0.0017 | 0.0022 | 0.0032 | 0.0041 | 94% |
| Ta–Br | 2.411 | 1 | 0.0012 | 0.0013 | 0.0017 | 0.0022 | 0.0032 | 0.0041 | 94% |
| Ta–Br | 2.411 | 1 | 0.0012 | 0.0013 | 0.0017 | 0.0023 | 0.0032 | 0.0042 | 94% |
| Ta–Br | 2.415 | 1 | 0.0012 | 0.0013 | 0.0017 | 0.0023 | 0.0032 | 0.0042 | 94% |
| Ta–Br | 2.417 | 1 | 0.0012 | 0.0013 | 0.0017 | 0.0023 | 0.0033 | 0.0043 | 94% |
| Ta–Br | 2.454 | 1 | 0.0013 | 0.0014 | 0.0019 | 0.0026 | 0.0036 | 0.0048 | 94% |
| Ta–Br | 2.454 | 1 | 0.0013 | 0.0014 | 0.0019 | 0.0026 | 0.0036 | 0.0048 | 93% |
| Ta–Br | 2.459 | 1 | 0.0013 | 0.0014 | 0.0019 | 0.0026 | 0.0038 | 0.0049 | 94% |
| Ta–Br | 2.459 | 1 | 0.0013 | 0.0014 | 0.0019 | 0.0026 | 0.0037 | 0.0049 | 94% |
| Ta–Br | 2.459 | 1 | 0.0013 | 0.0014 | 0.0019 | 0.0026 | 0.0038 | 0.0049 | 94% |
| Ta–Br | 2.460 | 1 | 0.0013 | 0.0014 | 0.0020 | 0.0027 | 0.0038 | 0.0050 | 93% |
| Ta–Br | 2.461 | 1 | 0.0013 | 0.0014 | 0.0020 | 0.0027 | 0.0038 | 0.0050 | 94% |
| Ta–Br | 2.461 | 1 | 0.0013 | 0.0014 | 0.0020 | 0.0027 | 0.0038 | 0.0050 | 94% |
| Ta–Br | 2.461 | 1 | 0.0013 | 0.0014 | 0.0020 | 0.0027 | 0.0038 | 0.0050 | 94% |
| Ta–Br | 2.462 | 1 | 0.0013 | 0.0014 | 0.0020 | 0.0026 | 0.0038 | 0.0049 | 93% |
| Ta–Br | 2.462 | 1 | 0.0013 | 0.0014 | 0.0020 | 0.0027 | 0.0038 | 0.0050 | 93% |
| Ta–Br | 2.466 | 1 | 0.0013 | 0.0015 | 0.0020 | 0.0028 | 0.0039 | 0.0052 | 93% |
| Ta–Br | 2.688 | 1 | 0.0020 | 0.0028 | 0.0046 | 0.0066 | 0.0098 | 0.0129 | 82% |
| Ta–Br | 2.692 | 1 | 0.0020 | 0.0028 | 0.0046 | 0.0065 | 0.0096 | 0.0127 | 82% |
| Ta–Br | 2.697 | 1 | 0.0020 | 0.0028 | 0.0046 | 0.0066 | 0.0097 | 0.0129 | 82% |
| Ta–Br | 2.701 | 1 | 0.0020 | 0.0028 | 0.0047 | 0.0068 | 0.0100 | 0.0132 | 83% |
| Ta–Br | 2.703 | 1 | 0.0021 | 0.0029 | 0.0049 | 0.0070 | 0.0104 | 0.0137 | 82% |
| Ta–Br | 2.707 | 1 | 0.0021 | 0.0029 | 0.0048 | 0.0070 | 0.0102 | 0.0135 | 83% |
| Ta–Br | 2.714 | 1 | 0.0021 | 0.0029 | 0.0048 | 0.0069 | 0.0101 | 0.0133 | 83% |
| Ta–Br | 2.717 | 1 | 0.0021 | 0.0030 | 0.0050 | 0.0072 | 0.0106 | 0.0141 | 82% |
| Ta–Br | 2.721 | 1 | 0.0021 | 0.0029 | 0.0048 | 0.0069 | 0.0101 | 0.0134 | 82% |
| Ta–Br | 2.721 | 1 | 0.0021 | 0.0030 | 0.0051 | 0.0073 | 0.0108 | 0.0143 | 81% |
| Ta–Br | 2.727 | 1 | 0.0021 | 0.0029 | 0.0048 | 0.0070 | 0.0102 | 0.0136 | 82% |
| Ta–Br | 2.732 | 1 | 0.0021 | 0.0030 | 0.0050 | 0.0072 | 0.0106 | 0.0140 | 81% |

Where a shell is narrow, a measurement sees its thermal σ² and the static variance of its lengths added together. By kind, and split at any gap of over 0.2 Å, these are:

| Pair | Contacts in the primitive cell | Mean length (Å) | Static variance (Å²) | Thermal σ² at 20 K (Å²) | At 300 K | Range of lengths (Å) | Range of σ² at 300 K |
| --- | --- | --- | --- | --- | --- | --- | --- |
| Se–Br | 12 | 2.591 | 0.0348 | 0.0024 | 0.0068 | 2.356 to 2.833 | 0.0033 to 0.0104 |
| Lu–Br | 12 | 2.726 | 0.0031 | 0.0020 | 0.0061 | 2.668 to 2.811 | 0.0047 to 0.0084 |
| Ta–Br from 2.40 Å | 24 | 2.433 | 0.0007 | 0.0012 | 0.0024 | 2.400 to 2.466 | 0.0022 to 0.0028 |
| Ta–Br from 2.69 Å | 12 | 2.710 | 0.0002 | 0.0021 | 0.0069 | 2.688 to 2.732 | 0.0065 to 0.0073 |

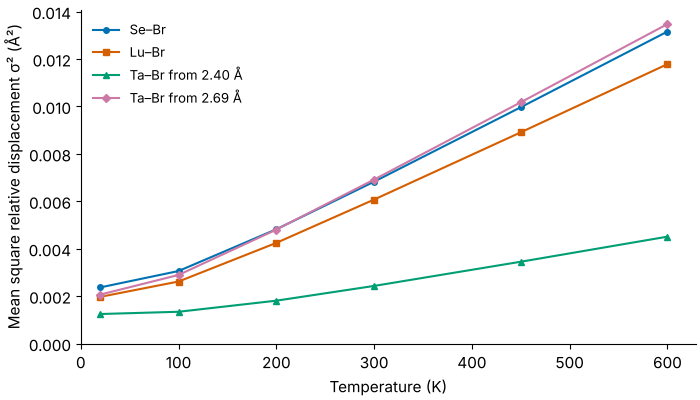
The mean σ² of each kind of near contact in S3. A stiff bond has a small value that rises slowly.

#### Pair distribution

Every pair within 13.5 Å adds a Gaussian of variance σ² at its distance. With ρᵢⱼ(r) the pairs of two elements per Å and per atom, each counted from both of its atoms, ρ the atoms per Å³ and w an element's weight, G(r) = Σ wᵢ·wⱼ·ρᵢⱼ(r)/(⟨w⟩²·r) − 4πr·ρ. Here ρ = 1/30.561. For X-rays w is taken as the atomic number, and for neutrons it is the natural element's scattering length in pymatgen's table. At 300 K, in 1/Å²:

| r (Å) | X-rays | neutrons |
| --- | --- | --- |
| 1.20 | −0.49 | −0.49 |
| 1.30 | −0.53 | −0.53 |
| 1.40 | −0.58 | −0.58 |
| 1.50 | −0.62 | −0.62 |
| 1.60 | −0.66 | −0.66 |
| 1.70 | −0.70 | −0.70 |
| 1.80 | −0.74 | −0.74 |
| 1.90 | −0.78 | −0.78 |
| 2.00 | −0.82 | −0.82 |
| 2.10 | −0.86 | −0.86 |
| 2.20 | −0.90 | −0.89 |
| 2.30 | −0.55 | −0.53 |
| 2.40 | 2.83 | 1.71 |
| 2.50 | 1.11 | 0.48 |
| 2.60 | 0.22 | −0.03 |
| 2.70 | 1.33 | 0.65 |
| 2.80 | 0.29 | −0.05 |
| 2.90 | −0.79 | −0.82 |
| 3.00 | −1.17 | −1.16 |
| 3.10 | −1.26 | −1.25 |
| 3.20 | −1.25 | −1.22 |
| 3.30 | −0.98 | −0.86 |
| 3.40 | −0.10 | 0.31 |
| 3.50 | 1.13 | 1.93 |
| 3.60 | 1.69 | 2.68 |
| 3.70 | 1.50 | 2.44 |
| 3.80 | 1.19 | 2.01 |
| 3.90 | 0.97 | 1.57 |
| 4.00 | 0.62 | 0.93 |
| 4.10 | 0.03 | 0.08 |
| 4.20 | −0.61 | −0.66 |
| 4.30 | −0.98 | −1.05 |
| 4.40 | −0.90 | −1.08 |
| 4.50 | −0.65 | −0.94 |
| 4.60 | −0.48 | −0.84 |
| 4.70 | −0.53 | −0.87 |
| 4.80 | −0.62 | −0.86 |
| 4.90 | −0.58 | −0.71 |
| 5.00 | −0.55 | −0.59 |
| 5.10 | −0.40 | −0.32 |
| 5.20 | −0.56 | −0.41 |
| 5.30 | −0.81 | −0.64 |
| 5.40 | −0.92 | −0.76 |
| 5.50 | −0.91 | −0.81 |
| 5.60 | −0.79 | −0.84 |
| 5.70 | −0.45 | −0.71 |
| 5.80 | 0.14 | −0.35 |
| 5.90 | 0.76 | 0.09 |
| 6.00 | 1.08 | 0.41 |
| 6.10 | 1.14 | 0.67 |
| 6.20 | 1.21 | 1.06 |
| 6.30 | 1.46 | 1.61 |
| 6.40 | 1.78 | 2.14 |
| 6.50 | 1.80 | 2.28 |
| 6.60 | 1.27 | 1.79 |
| 6.70 | 0.35 | 0.85 |
| 6.80 | −0.50 | −0.10 |
| 6.90 | −0.93 | −0.66 |
| 7.00 | −0.94 | −0.77 |
| 7.10 | −0.73 | −0.62 |
| 7.20 | −0.54 | −0.43 |
| 7.30 | −0.43 | −0.32 |
| 7.40 | −0.34 | −0.28 |
| 7.50 | −0.21 | −0.28 |
| 7.60 | −0.07 | −0.31 |
| 7.70 | 0.02 | −0.38 |
| 7.80 | 0.03 | −0.45 |
| 7.90 | 0.01 | −0.46 |
| 8.00 | 0.00 | −0.39 |

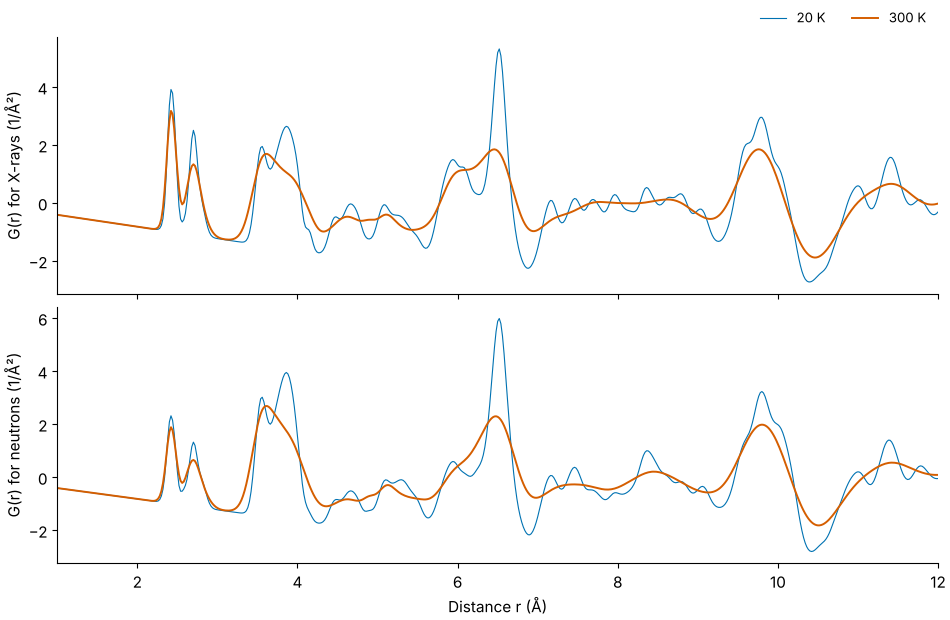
The reduced pair distribution function of S3 at 20 and 300 K, weighted for X-rays and for neutrons. The peaks' widths come from harmonic vibration alone, with no instrument's blur.

#### Kinetic energies and isotopes

An atom's kinetic energy K is half of its share of every mode's energy, and its mean force constant is its mass times its mean square angular frequency. K exceeds the classical 3kT/2 by an amount that, when hot, goes as the force constant over the mass, so among one element's sites the stiffest draws the heavy isotopes most. Modes too soft to count elsewhere are given their classical energy here. For a nominal isotope one unit heavier than the element's mean mass m, whether or not it has one, ln β = (K/kT − 3/2)/(m + 1), to first order in the mass. For the first site below at 300 K that is (41.613/25.852 − 1.5)/(78.97 + 1) = 1.37×10⁻³. Between two phases at equilibrium the difference of their 1000 ln β is the vibrational part of the fractionation, per thousand. In the heaviest elements the nucleus's size matters more.

| Element | Atoms | Nearest neighbour (Å) | K at 20 K (meV) | K at 300 K | K at 600 K | Force constant (N/m) | 1000 ln β at 300 K | At 600 K |
| --- | --- | --- | --- | --- | --- | --- | --- | --- |
| Se | 1 | 2.367 | 16.808 | 41.613 | 78.996 | 181 | 1.37 | 0.35 |
| Se | 1 | 2.356 | 16.760 | 41.607 | 78.993 | 181 | 1.37 | 0.35 |
| Br | 1 | 2.417 | 10.948 | 40.254 | 78.305 | 95 | 0.71 | 0.18 |
| Br | 1 | 2.710 | 11.234 | 40.023 | 78.183 | 80 | 0.60 | 0.15 |
| Br | 1 | 2.459 | 10.904 | 40.153 | 78.252 | 89 | 0.66 | 0.17 |
| Br | 1 | 2.703 | 11.882 | 40.128 | 78.236 | 86 | 0.65 | 0.16 |
| Br | 1 | 2.461 | 10.903 | 40.142 | 78.246 | 88 | 0.65 | 0.16 |
| Br | 1 | 2.706 | 11.282 | 40.045 | 78.194 | 81 | 0.61 | 0.15 |
| Br | 1 | 2.356 | 10.068 | 39.965 | 78.157 | 76 | 0.57 | 0.14 |
| Br | 1 | 2.668 | 10.213 | 39.861 | 78.101 | 69 | 0.52 | 0.13 |
| Br | 1 | 2.400 | 11.293 | 40.352 | 78.355 | 102 | 0.75 | 0.19 |
| Br | 1 | 2.454 | 10.757 | 40.153 | 78.252 | 89 | 0.66 | 0.17 |
| Br | 1 | 2.461 | 10.877 | 40.138 | 78.244 | 88 | 0.65 | 0.16 |
| Br | 1 | 2.604 | 10.187 | 39.829 | 78.085 | 67 | 0.50 | 0.13 |
| Br | 1 | 2.407 | 11.102 | 40.306 | 78.332 | 99 | 0.73 | 0.19 |
| Br | 1 | 2.459 | 10.810 | 40.147 | 78.249 | 88 | 0.65 | 0.17 |
| Br | 1 | 2.367 | 9.937 | 39.924 | 78.136 | 74 | 0.55 | 0.14 |
| Br | 1 | 2.411 | 11.143 | 40.294 | 78.325 | 98 | 0.72 | 0.18 |
| Br | 1 | 2.400 | 11.287 | 40.352 | 78.355 | 102 | 0.75 | 0.19 |
| Br | 1 | 2.674 | 9.992 | 39.803 | 78.072 | 66 | 0.49 | 0.12 |
| Br | 1 | 2.466 | 10.796 | 40.117 | 78.233 | 86 | 0.64 | 0.16 |
| Br | 1 | 2.688 | 11.961 | 40.148 | 78.246 | 88 | 0.66 | 0.16 |
| Br | 1 | 2.569 | 10.387 | 39.874 | 78.108 | 70 | 0.52 | 0.13 |
| Br | 1 | 2.402 | 11.278 | 40.340 | 78.349 | 101 | 0.75 | 0.19 |
| Br | 1 | 2.407 | 11.123 | 40.315 | 78.336 | 99 | 0.74 | 0.19 |
| Br | 1 | 2.700 | 11.339 | 40.055 | 78.199 | 82 | 0.61 | 0.15 |
| Br | 1 | 2.461 | 10.867 | 40.142 | 78.246 | 88 | 0.65 | 0.16 |
| Br | 1 | 2.697 | 12.108 | 40.187 | 78.266 | 90 | 0.67 | 0.17 |
| Br | 1 | 2.459 | 10.812 | 40.142 | 78.246 | 88 | 0.65 | 0.17 |
| Br | 1 | 2.708 | 11.370 | 40.065 | 78.204 | 82 | 0.62 | 0.15 |
| Br | 1 | 2.370 | 9.720 | 39.898 | 78.123 | 72 | 0.54 | 0.14 |
| Br | 1 | 2.366 | 9.873 | 39.920 | 78.134 | 74 | 0.55 | 0.14 |
| Br | 1 | 2.401 | 11.217 | 40.345 | 78.352 | 101 | 0.75 | 0.19 |
| Br | 1 | 2.454 | 10.809 | 40.162 | 78.257 | 89 | 0.66 | 0.17 |
| Br | 1 | 2.460 | 10.793 | 40.137 | 78.244 | 87 | 0.65 | 0.16 |
| Br | 1 | 2.590 | 10.251 | 39.841 | 78.091 | 68 | 0.51 | 0.13 |
| Br | 1 | 2.411 | 10.997 | 40.278 | 78.318 | 97 | 0.72 | 0.18 |
| Br | 1 | 2.462 | 10.664 | 40.121 | 78.236 | 86 | 0.64 | 0.16 |
| Br | 1 | 2.669 | 9.890 | 39.799 | 78.070 | 65 | 0.49 | 0.12 |
| Br | 1 | 2.415 | 10.990 | 40.266 | 78.311 | 96 | 0.71 | 0.18 |
| Br | 1 | 2.400 | 11.213 | 40.350 | 78.354 | 102 | 0.75 | 0.19 |
| Br | 1 | 2.673 | 10.004 | 39.815 | 78.078 | 66 | 0.50 | 0.12 |
| Br | 1 | 2.462 | 10.929 | 40.153 | 78.252 | 89 | 0.66 | 0.17 |
| Br | 1 | 2.692 | 12.094 | 40.182 | 78.263 | 90 | 0.67 | 0.17 |
| Br | 1 | 2.588 | 10.320 | 39.857 | 78.099 | 69 | 0.52 | 0.13 |
| Br | 1 | 2.403 | 11.289 | 40.343 | 78.351 | 101 | 0.75 | 0.19 |
| Lu | 1 | 2.668 | 9.607 | 39.853 | 78.098 | 151 | 0.24 | 0.06 |
| Lu | 1 | 2.669 | 9.643 | 39.860 | 78.102 | 152 | 0.24 | 0.06 |
| Ta | 1 | 2.401 | 12.822 | 40.744 | 78.555 | 288 | 0.42 | 0.11 |
| Ta | 1 | 2.400 | 12.748 | 40.711 | 78.537 | 283 | 0.41 | 0.10 |
| Ta | 1 | 2.403 | 12.841 | 40.743 | 78.554 | 288 | 0.42 | 0.11 |
| Ta | 1 | 2.400 | 12.777 | 40.727 | 78.546 | 286 | 0.41 | 0.11 |
| Ta | 1 | 2.400 | 12.813 | 40.738 | 78.552 | 287 | 0.42 | 0.11 |
| Ta | 1 | 2.402 | 12.807 | 40.732 | 78.548 | 286 | 0.42 | 0.11 |

### Limits

As a test, six supercells were drawn from the harmonic phonons' own distribution of displacements, with zero-point motion. This is the rms force that the harmonic constants miss in them, as a share of the whole, at the first of 100, 300 and 600 K where it passes 40%. The test's supercell is smaller than the phonons', and has harmonic constants of its own. A large share need not shift an element's mean frequency much.

| T (K) | All atoms of S3 | Se | Br | Lu | Ta |
| --- | --- | --- | --- | --- | --- |
| 600 | 38% | 32% | 39% | 43% | 34% |

The motion is harmonic, so the peaks are symmetric. These values have no error bar of their own. For Lu in S3 43% of the rms force isn't harmonic at 600 K, so that element's motion is rough from there. No separate long-range electric term is added to the phonons, so the splitting of longitudinal from transverse optical modes is missing at Γ and rough near it.

## Optical properties of LuTa3SeBr22 in polymorph S3

It is one ordered structure, in space group P1.

#### Set-up

The cell has 54 atoms, and these vectors in Å, which fix the axes x, y and z and all fractional coordinates: a₁ = (6.5866, 0.0037, -0.0033); a₂ = (-1.3294, 13.6077, 0.0001); a₃ = (-2.0955, -4.6716, 18.9148). The ground state is that of r²SCAN+rVV10 in VASP, at 600 eV on a 3×2×1 mesh, with 448 valence electrons.

```
       N       E                     dE             d eps       ncg     rms          rms(c)
DAV:   1    -0.103801713711E+04   -0.10380E+04   -0.11709E+01  2276   0.101E+01    0.941E+01
DAV:   2    -0.103773610161E+04    0.28104E+00   -0.84043E-01  3032   0.310E+00    0.561E+01
DAV:   3    -0.103786876579E+04   -0.13266E+00   -0.27532E-01  2552   0.190E+00    0.787E+00
DAV:   4    -0.103773884233E+04    0.12992E+00   -0.10354E-01  2528   0.109E+00    0.129E+00
DAV:   5    -0.103774646111E+04   -0.76188E-02   -0.41732E-02  2960   0.473E-01    0.331E-01
DAV:   6    -0.103774658836E+04   -0.12725E-03   -0.39755E-03  3120   0.176E-01    0.171E-01
DAV:   7    -0.103774661415E+04   -0.25784E-04   -0.45094E-04  3088   0.699E-02    0.161E-01
DAV:   8    -0.103774663666E+04   -0.22512E-04   -0.58057E-05  1928   0.442E-02    0.362E-02
DAV:   9    -0.103774665524E+04   -0.18581E-04   -0.48316E-05  1672   0.150E-02    0.234E-02
DAV:  10    -0.103774666179E+04   -0.65534E-05   -0.53409E-06  1248   0.727E-03
   1 F= -.10377467E+04 E0= -.10377467E+04  d E =-.519168E-16
```

Its density was then held while many empty bands were found on other meshes. ε₂ is the sum of the squared dipoles of all the vertical transitions at each energy, broadened by Gaussians of 0.1 eV, since tetrahedra need too much memory in so large a cell. This treats electrons and holes as independent, so it has no excitons, no local fields and no transitions that need a phonon. These are the optical run's main settings.

```
ENCUT = 600
NBANDS = 685
ISMEAR = 0
SIGMA = 0.1
METAGGA = R2SCAN
LUSE_VDW = True
BPARAM = 11.95
CPARAM = 0.0093
ICHARG = 11
LOPTICS = True
OMEGAMAX = 120
NEDOS = 12001
CSHIFT = 1e-06
```

#### Convergence

On the 3×1×1 mesh VASP's real part begins with the static tensor:

```
  frequency dependent      REAL DIELECTRIC FUNCTION (independent particle, no local field effects) density-density
     E(ev)        X           Y           Z
    0.000000    5.908594    5.660108    5.315873
```

On the 4×2×2 mesh VASP's real part begins with the static tensor:

```
  frequency dependent      REAL DIELECTRIC FUNCTION (independent particle, no local field effects) density-density
     E(ev)        X           Y           Z
    0.000000    5.900605    5.578954    5.312582
```

| Mesh | Distinct points | Bands | Complete to (eV) | Least direct gap (eV) | ε₁(0) along x | Along y | Along z | Mean |
| --- | --- | --- | --- | --- | --- | --- | --- | --- |
| 3×1×1 | 2 | 688 | 24.04 | 2.075 | 5.907 | 5.659 | 5.315 | 5.627 |
| 4×2×2 | 12 | 688 | 23.96 | 2.075 | 5.899 | 5.578 | 5.311 | 5.596 |

A run is complete up to its top band's lowest level, measured from the valence top. VASP rounds the number of bands up to suit its processors, so two meshes can have unlike numbers. The finer mesh is the one used from here on. As a check, the static limit was also summed directly from the dipoles at the mesh's points, as ε = 1 + (8π e²/V) Σ w r²/ΔE, where r² is the squared dipole as a mean over x, y and z, with e² = 14.400 eV Å, V = 1695.28 Å³ and w each point's weight with its spins. That gives 5.596, against 5.597 from VASP. Up to 21 eV, where both runs are complete, this sum is 5.567 on the coarser mesh and 5.536 on the finer. The table shows how this sum and the oscillator strengths build up with the transitions' energy.

| Up to (eV) | ε₁(0) so far | Electrons' worth of strength |
| --- | --- | --- |
| 3 | 1.762 | 7.07 |
| 4 | 3.000 | 25.01 |
| 5 | 3.314 | 32.46 |
| 6 | 3.596 | 43.03 |
| 7 | 3.834 | 55.38 |
| 8 | 4.095 | 73.36 |
| 9 | 4.327 | 94.04 |
| 10 | 4.582 | 122.37 |
| 12 | 4.979 | 180.94 |
| 14 | 5.260 | 238.81 |
| 16 | 5.404 | 277.73 |
| 18 | 5.478 | 303.92 |
| 20 | 5.521 | 322.58 |
| 22 | 5.547 | 336.97 |
| 24 | 5.563 | 346.84 |
| 26 | 5.570 | 352.18 |
| 28 | 5.572 | 353.79 |
| 30 | 5.572 | 354.08 |
| all | 5.596 | 398.79 |

A complete set of bands would give about the cell's 448 electrons, so 49 are missing, all in transitions above 23.96 eV. One electron's strength at the energy ΔE adds (4π e² ħ²/mV)/ΔE² = 0.81 eV²/ΔE² to the static permittivity. So the permittivity here is too low, by at most 49 × 0.81/23.96² = 0.07, and by less as far as those transitions lie higher.

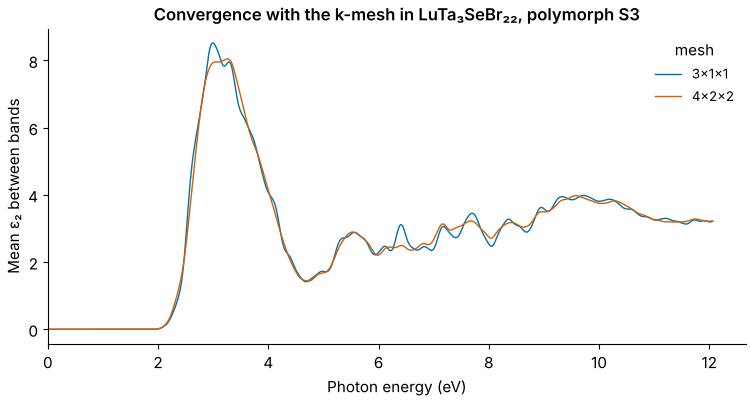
The mean ε₂ of transitions between bands on each k-mesh, as calculated, with no shift and no further smoothing.

#### The gap

The band edges were sought on the finer mesh and in a further run at the held density, at Γ and at the band edges' own points. These are VASP's levels in eV round the gap, where the edges and the least direct gap lie.

```
 k-point     2 :       0.5000    0.5000    0.5000
  band No.  band energies     occupation
    223      -0.1824      2.00000
    224      -0.1460      2.00000
    225       2.0733      0.00000
    226       2.1590      0.00000
 k-point     3 :       0.0000    0.0000    0.5000
  band No.  band energies     occupation
    223      -0.1922      2.00000
    224      -0.1535      2.00000
    225       1.9241      0.00000
    226       2.0792      0.00000
 k-point     1 :       0.0000    0.0000    0.0000
  band No.  band energies     occupation
    223      -0.1924      2.00000
    224      -0.1500      2.00000
    225       1.9252      0.00000
    226       2.0788      0.00000
```

So r²SCAN+rVV10 has the valence top at (0.5, 0.5, 0.5) and the conduction bottom at (0, 0, 0.5), and its gap is 1.9241 − (-0.1460) = 2.070 eV. The least direct gap is 2.075 eV, at Γ.

A semilocal functional tends to make gaps too narrow, so the levels were calculated again in the hybrid HSE06. A gap needs fewer k-points than a spectrum does. It was run at 500 eV on a 3×2×1 mesh, with the band edges' own points added at no weight where the mesh lacks them. r²SCAN was run first with the same settings and no rVV10, to give the starting orbitals and a gap to compare with.

```
 k-point     5 :       0.5000    0.5000    0.5000
  band No.  band energies     occupation
    223      -0.1785      2.00000
    224      -0.1425      2.00000
    225       2.0821      0.00000
    226       2.1681      0.00000
 k-point     6 :       0.0000    0.0000    0.5000
  band No.  band energies     occupation
    223      -0.1885      2.00000
    224      -0.1497      2.00000
    225       1.9345      0.00000
    226       2.0877      0.00000
 k-point     1 :       0.0000    0.0000    0.0000
  band No.  band energies     occupation
    223      -0.1883      2.00000
    224      -0.1463      2.00000
    225       1.9356      0.00000
    226       2.0874      0.00000
```

Its gap is 1.9345 − (-0.1425) = 2.077 eV, and its least direct gap among these few points 2.082 eV. The hybrid then took these settings and cycles.

```
ENCUT = 500
NBANDS = 256
GGA = PE
LHFCALC = True
HFSCREEN = 0.20787
PRECFOCK = Fast
```

```
       N       E                     dE             d eps       ncg     rms          rms(c)
DAV:   1    -0.267184696324E+03   -0.26718E+03   -0.11416E+01  4480   0.338E+01    0.324E+02
DAV:   2    -0.267302165880E+03   -0.11747E+00   -0.15687E+00  3648   0.298E+00    0.267E+02
DAV:   3    -0.267268799268E+03    0.33367E-01   -0.12386E-01  4480   0.961E-01    0.224E+02
DAV:   4    -0.267263568988E+03    0.52303E-02   -0.37223E-02  4016   0.469E-01    0.180E+02
DAV:   5    -0.267261261828E+03    0.23072E-02   -0.96089E-03  3616   0.232E-01    0.143E+02
DAV:   6    -0.267261410854E+03   -0.14903E-03   -0.54587E-03  2784   0.158E-01    0.115E+02
DAV:   7    -0.267262537970E+03   -0.11271E-02   -0.27661E-03  2112   0.115E-01    0.929E+01
DAV:   8    -0.267263560921E+03   -0.10230E-02   -0.15661E-03  2096   0.928E-02    0.754E+01
DAV:   9    -0.267264336309E+03   -0.77539E-03   -0.74685E-04  1840   0.829E-02    0.597E+01
DAV:  10    -0.267264884463E+03   -0.54815E-03   -0.64603E-04  1824   0.766E-02    0.471E+01
DAV:  11    -0.267265306663E+03   -0.42220E-03   -0.93330E-04  1984   0.737E-02
   1 F= -.26726531E+03 E0= -.26726531E+03  d E =-.221865E-12
```

These are its levels at every point that was run.

```
 k-point     1 :       0.0000    0.0000    0.0000
  band No.  band energies     occupation
    223      -0.5823      2.00000
    224      -0.5615      2.00000
    225       2.1779      0.00000
    226       2.3450      0.00000
 k-point     2 :       0.3333    0.0000    0.0000
  band No.  band energies     occupation
    223      -0.6094      2.00000
    224      -0.5962      2.00000
    225       2.2958      0.00000
    226       2.3950      0.00000
 k-point     3 :       0.0000    0.5000    0.0000
  band No.  band energies     occupation
    223      -0.5850      2.00000
    224      -0.5826      2.00000
    225       2.1923      0.00000
    226       2.3300      0.00000
 k-point     4 :       0.3333    0.5000    0.0000
  band No.  band energies     occupation
    223      -0.6060      2.00000
    224      -0.5812      2.00000
    225       2.2923      0.00000
    226       2.4042      0.00000
 k-point     5 :       0.5000    0.5000    0.5000
  band No.  band energies     occupation
    223      -0.6034      2.00000
    224      -0.5632      2.00000
    225       2.3318      0.00000
    226       2.4293      0.00000
 k-point     6 :       0.0000    0.0000    0.5000
  band No.  band energies     occupation
    223      -0.5763      2.00000
    224      -0.5640      2.00000
    225       2.1768      0.00000
    226       2.3454      0.00000
```

The valence top lies at Γ and the conduction bottom at (0, 0, 0.5), so the gap is 2.1768 − (-0.5615) = 2.738 eV. Among these points the least direct gap is 2.739 eV, at Γ. At the same settings the hybrid thus changes the gap by +0.661 eV. Those settings, with no rVV10, a lower cutoff and fewer points, take the gap from r²SCAN+rVV10's 2.070 to 2.077 eV, which no error bar here covers. Against the gap of the spectrum's own bands, HSE06's lies 2.7383 − 2.0701 = 0.6682 eV higher. Moving all their empty levels up by that puts their least direct gap at 2.075 + 0.668 = 2.74 eV.

For an error bar both were run again on a 2×1×1 mesh. First r²SCAN, then HSE06:

```
 k-point     3 :       0.5000    0.5000    0.5000
  band No.  band energies     occupation
    223      -0.1748      2.00000
    224      -0.1392      2.00000
    225       2.0832      0.00000
    226       2.1684      0.00000
 k-point     4 :       0.0000    0.0000    0.5000
  band No.  band energies     occupation
    223      -0.1858      2.00000
    224      -0.1446      2.00000
    225       1.9355      0.00000
    226       2.0884      0.00000
```

```
 k-point     3 :       0.5000    0.5000    0.5000
  band No.  band energies     occupation
    223      -0.6009      2.00000
    224      -0.5616      2.00000
    225       2.3308      0.00000
    226       2.4286      0.00000
 k-point     4 :       0.0000    0.0000    0.5000
  band No.  band energies     occupation
    223      -0.5745      2.00000
    224      -0.5649      2.00000
    225       2.1809      0.00000
    226       2.3487      0.00000
```

Here the gaps are 1.9355 − (-0.1392) = 2.075 eV and 2.1809 − (-0.5616) = 2.742 eV, so the hybrid's change is +0.668 eV. HSE06's gaps on the two meshes differ by |2.7383 − 2.7425| = 0.0042 eV.

Heavy atoms' orbitals make up part of the band edges, so r²SCAN was also run with spinors and spin–orbit coupling, self-consistently on a 2×1×1 mesh with the band edges' own points added. Without the coupling it gave edges that are already printed above. These are the edges with it, where each level holds one electron.

```
 k-point     1 :       0.0000    0.0000    0.0000
  band No.  band energies     occupation
    445      -0.0747      1.00000
    446      -0.0747      1.00000
    447      -0.0528      1.00000
    448      -0.0528      1.00000
    449       1.9358      0.00000
    450       1.9358      0.00000
    451       2.0785      0.00000
    452       2.0785      0.00000
 k-point     4 :       0.0000    0.0000    0.5000
  band No.  band energies     occupation
    445      -0.0810      1.00000
    446      -0.0810      1.00000
    447      -0.0533      1.00000
    448      -0.0533      1.00000
    449       1.9344      0.00000
    450       1.9344      0.00000
    451       2.0791      0.00000
    452       2.0791      0.00000
```

The gap goes from 1.9355 − (-0.1392) = 2.075 eV to 1.9344 − (-0.0528) = 1.987 eV, a change of -0.087 eV. Added to HSE06's gap, that gives 2.65 eV. The spectrum below leaves the coupling out.

#### Which transitions are allowed

A transition's oscillator strength along an axis is f = ΔE |r|² / (ħ²/2m), with r the dipole between its two states, read from VASP's file WAVEDER. It is added up over degenerate levels, for one spin. ħ²/2m is 3.810 eV Å². Here and below, physical constants are CODATA's. V1 is the highest filled band and C1 the lowest empty one. Here a transition counts as allowed if f reaches 0.05 along some axis, as forbidden if it stays under 0.001, and as weak in between. These are the lowest at the points of the further run, among those from at most the 11 highest filled bands to at most the 7 lowest empty ones, with r²SCAN+rVV10's own energies.

At Γ:

| ΔE (eV) | From | To | r² along x, y, z (Å²) | f along x | f along y | f along z | Kind |
| --- | --- | --- | --- | --- | --- | --- | --- |
| 2.075 | V1 (Br p 99%) | C1 (Br p 46% and Se p 45%) | 0.0062, 0.0036, 0.0052 | 0.0034 | 0.0020 | 0.0028 | weak |
| 2.118 | V2 (Br p 99%) | C1 (Br p 46% and Se p 45%) | 0.0356, 0.0121, 0.0190 | 0.0198 | 0.0067 | 0.0105 | weak |
| 2.122 | V3 (Br p 98%) | C1 (Br p 46% and Se p 45%) | 0.0072, 0.0000, 0.0000 | 0.0040 | 0.0000 | 0.0000 | weak |
| 2.145 | V4 (Br p 97%) | C1 (Br p 46% and Se p 45%) | 0.0054, 0.0008, 0.0218 | 0.0030 | 0.0004 | 0.0123 | weak |
| 2.174 | V5 (Br p 98%) | C1 (Br p 46% and Se p 45%) | 0.0076, 0.0001, 0.0001 | 0.0043 | 0.0001 | 0.0001 | weak |
| 2.189 | V6 (Br p 98%) | C1 (Br p 46% and Se p 45%) | 0.0013, 0.0004, 0.0005 | 0.0007 | 0.0002 | 0.0003 | forbidden |
| 2.202 | V7 (Br p 98%) | C1 (Br p 46% and Se p 45%) | 0.0019, 0.0005, 0.0000 | 0.0011 | 0.0003 | 0.0000 | weak |
| 2.205 | V8 (Br p 98%) | C1 (Br p 46% and Se p 45%) | 0.0030, 0.0009, 0.0092 | 0.0017 | 0.0005 | 0.0053 | weak |
| 2.222 | V9 (Br p 98%) | C1 (Br p 46% and Se p 45%) | 0.0290, 0.0074, 0.0019 | 0.0169 | 0.0043 | 0.0011 | weak |
| 2.229 | V1 (Br p 99%) | C2 (Br p 47% and Se p 44%) | 0.0134, 0.0028, 0.0027 | 0.0079 | 0.0016 | 0.0016 | weak |
| 2.237 | V10 (Br p 98%) | C1 (Br p 46% and Se p 45%) | 0.0156, 0.0045, 0.0099 | 0.0091 | 0.0026 | 0.0058 | weak |
| 2.245 | V11 (Br p 98%) | C1 (Br p 46% and Se p 45%) | 0.0081, 0.0016, 0.0021 | 0.0048 | 0.0009 | 0.0012 | weak |

At (0.5, 0.5, 0.5):

| ΔE (eV) | From | To | r² along x, y, z (Å²) | f along x | f along y | f along z | Kind |
| --- | --- | --- | --- | --- | --- | --- | --- |
| 2.219 | V1 (Br p 99%) | C1 (Br p 47% and Se p 44%) | 0.0123, 0.0060, 0.0031 | 0.0072 | 0.0035 | 0.0018 | weak |
| 2.256 | V2 (Br p 99%) | C1 (Br p 47% and Se p 44%) | 0.0005, 0.0007, 0.0004 | 0.0003 | 0.0004 | 0.0003 | forbidden |
| 2.280 | V3 (Br p 98%) | C1 (Br p 47% and Se p 44%) | 0.0645, 0.0145, 0.0114 | 0.0386 | 0.0087 | 0.0068 | weak |
| 2.289 | V4 (Br p 98%) | C1 (Br p 47% and Se p 44%) | 0.0020, 0.0017, 0.0007 | 0.0012 | 0.0010 | 0.0004 | weak |
| 2.305 | V1 (Br p 99%) | C2 (Br p 44%, Se p 38% and Ta d 12%) | 0.0098, 0.0077, 0.0000 | 0.0059 | 0.0047 | 0.0000 | weak |
| 2.324 | V5 (Br p 98%) | C1 (Br p 47% and Se p 44%) | 0.0008, 0.0000, 0.0056 | 0.0005 | 0.0000 | 0.0034 | weak |
| 2.341 | V2 (Br p 99%) | C2 (Br p 44%, Se p 38% and Ta d 12%) | 0.0111, 0.0006, 0.0107 | 0.0068 | 0.0004 | 0.0066 | weak |
| 2.345 | V6 (Br p 98%) | C1 (Br p 47% and Se p 44%) | 0.0145, 0.0094, 0.0213 | 0.0089 | 0.0058 | 0.0131 | weak |
| 2.356 | V7 (Br p 98%) | C1 (Br p 47% and Se p 44%) | 0.0039, 0.0132, 0.0073 | 0.0024 | 0.0082 | 0.0045 | weak |
| 2.366 | V3 (Br p 98%) | C2 (Br p 44%, Se p 38% and Ta d 12%) | 0.0098, 0.0045, 0.0091 | 0.0061 | 0.0028 | 0.0056 | weak |
| 2.375 | V4 (Br p 98%) | C2 (Br p 44%, Se p 38% and Ta d 12%) | 0.0029, 0.0006, 0.0072 | 0.0018 | 0.0003 | 0.0045 | weak |
| 2.380 | V8 (Br p 98%) | C1 (Br p 47% and Se p 44%) | 0.0247, 0.0273, 0.0013 | 0.0154 | 0.0171 | 0.0008 | weak |

At (0, 0, 0.5):

| ΔE (eV) | From | To | r² along x, y, z (Å²) | f along x | f along y | f along z | Kind |
| --- | --- | --- | --- | --- | --- | --- | --- |
| 2.078 | V1 (Br p 99%) | C1 (Br p 46% and Se p 45%) | 0.0006, 0.0008, 0.0000 | 0.0003 | 0.0004 | 0.0000 | forbidden |
| 2.116 | V2 (Br p 98%) | C1 (Br p 46% and Se p 45%) | 0.0075, 0.0021, 0.0008 | 0.0042 | 0.0011 | 0.0004 | weak |
| 2.128 | V3 (Br p 98%) | C1 (Br p 46% and Se p 45%) | 0.0569, 0.0153, 0.0149 | 0.0318 | 0.0085 | 0.0083 | weak |
| 2.135 | V4 (Br p 98%) | C1 (Br p 46% and Se p 45%) | 0.0000, 0.0070, 0.0013 | 0.0000 | 0.0039 | 0.0007 | weak |
| 2.167 | V5 (Br p 98%) | C1 (Br p 46% and Se p 45%) | 0.0026, 0.0002, 0.0169 | 0.0015 | 0.0001 | 0.0096 | weak |
| 2.181 | V6 (Br p 98%) | C1 (Br p 46% and Se p 45%) | 0.0083, 0.0050, 0.0032 | 0.0047 | 0.0029 | 0.0018 | weak |
| 2.195 | V7 (Br p 98%) | C1 (Br p 46% and Se p 45%) | 0.0285, 0.0035, 0.0286 | 0.0164 | 0.0020 | 0.0165 | weak |
| 2.212 | V8 (Br p 98%) | C1 (Br p 46% and Se p 45%) | 0.0013, 0.0012, 0.0000 | 0.0008 | 0.0007 | 0.0000 | forbidden |
| 2.223 | V9 (Br p 96%) | C1 (Br p 46% and Se p 45%) | 0.0011, 0.0036, 0.0097 | 0.0006 | 0.0021 | 0.0057 | weak |
| 2.233 | V1 (Br p 99%) | C2 (Br p 48% and Se p 44%) | 0.0005, 0.0006, 0.0008 | 0.0003 | 0.0003 | 0.0005 | forbidden |
| 2.245 | V10 (Br p 98%) | C1 (Br p 46% and Se p 45%) | 0.0017, 0.0004, 0.0045 | 0.0010 | 0.0003 | 0.0026 | weak |
| 2.265 | V11 (Br p 97%) | C1 (Br p 46% and Se p 45%) | 0.0243, 0.0041, 0.0014 | 0.0144 | 0.0024 | 0.0008 | weak |

The lowest transition, at Γ, goes from Br p 99% to Br p 46% and Se p 45%. It is weak, with f = 0.003 along x. The lowest allowed one at the points listed lies 0.303 eV higher, at (0, 0, 0.5).

#### The spectrum

These are rows of VASP's imaginary part, every 0.1 eV and then every 0.5, on the 4×2×2 mesh, from just under the gap, before any shift.

```
  frequency dependent IMAGINARY DIELECTRIC FUNCTION (independent particle, no local field effects) density-density
     E(ev)      X         Y         Z
    1.800000    0.000003    0.000002    0.000002
    1.900000    0.000516    0.000300    0.000240
    2.000000    0.015408    0.009639    0.007586
    2.100000    0.119082    0.077403    0.062249
    2.200000    0.477348    0.239656    0.190383
    2.300000    1.351190    0.503380    0.395976
    2.400000    2.652591    0.859297    0.637332
    2.500000    4.346941    1.758457    1.125293
    2.600000    6.470311    3.408790    1.947215
    2.700000    8.370785    4.873938    3.246272
    2.800000    9.456616    6.287995    4.792828
    2.900000    9.481392    7.378703    6.027788
    3.000000    8.923058    8.157059    6.740341
    3.100000    8.486679    8.414330    6.970378
    3.200000    8.188707    8.588364    7.220259
    3.300000    8.079264    8.707937    7.292661
    3.400000    8.127566    8.122859    6.507320
    3.500000    7.813434    7.262625    5.677982
    3.600000    6.782617    6.485763    5.470081
    3.700000    5.695127    5.916250    5.364214
    3.800000    4.974703    5.619010    5.131697
    3.900000    4.429513    5.053293    4.652093
    4.000000    3.945086    4.212554    4.241487
    4.100000    3.470877    3.518555    3.786048
    4.200000    2.724345    2.907014    3.343385
    4.300000    2.123669    2.382165    2.905378
    4.400000    1.627911    1.897631    2.609222
    4.500000    1.344232    1.560748    2.217113
    4.600000    1.131552    1.400630    1.963826
    4.700000    0.964693    1.355228    1.988634
    4.800000    0.974888    1.435794    2.035592
    4.900000    1.064906    1.593870    2.232853
    5.000000    1.076918    1.591881    2.362131
    5.100000    1.141558    1.686581    2.552567
    5.200000    1.348980    2.074691    2.896059
    5.300000    1.675880    2.481300    3.291388
    5.400000    2.060592    2.747840    3.430867
    5.500000    2.317068    2.863908    3.492555
    5.600000    2.673878    2.800753    3.147623
    5.700000    2.971829    2.574212    2.649376
    5.800000    3.017450    2.376842    2.320213
    5.900000    2.727792    2.243466    2.028232
    6.000000    2.393237    2.287511    1.939456
    6.100000    2.403263    2.532039    2.161426
    6.200000    2.420371    2.510796    2.417418
    6.300000    2.376302    2.352093    2.531376
    6.400000    2.338877    2.463305    2.654948
    6.500000    2.237095    2.481361    2.594448
    6.600000    2.087521    2.466112    2.510573
    6.700000    2.203161    2.428837    2.626016
    6.800000    2.457052    2.330840    2.847495
    6.900000    2.490542    2.262737    2.794734
    7.000000    2.619813    2.687332    2.712254
    7.100000    2.937379    3.302287    2.832568
    7.200000    3.122968    3.212268    2.975479
    7.300000    2.843038    2.804070    3.216235
    7.400000    2.788725    2.836446    3.434655
    7.500000    3.006803    3.083725    3.167737
    7.600000    3.239033    3.530796    2.791301
    7.700000    3.208094    3.692519    2.734185
    7.800000    3.026570    3.544049    2.716950
    7.900000    2.768519    3.288420    2.710144
    8.000000    2.589007    2.997647    2.636094
    8.100000    2.731008    2.834940    2.789751
    8.200000    3.021707    2.879245    3.081736
    8.300000    3.227160    2.913819    3.215593
    8.400000    3.240014    3.079289    3.215340
    8.500000    3.212581    3.132592    3.052188
    8.600000    3.165827    3.046113    2.940934
    8.700000    3.193639    3.000928    3.012375
    8.800000    3.373709    3.070091    3.266508
    8.900000    3.627393    3.315916    3.439812
    9.000000    3.589288    3.441541    3.437424
    9.100000    3.626269    3.436360    3.520897
    9.200000    3.664438    3.578387    3.724483
    9.300000    3.812233    3.850852    3.784061
    9.400000    3.910873    3.855779    3.834310
    9.500000    4.066471    3.854917    3.892384
    9.600000    4.135222    3.973167    3.784711
    9.700000    4.050808    4.050242    3.673476
    9.800000    3.942588    3.957473    3.669526
    9.900000    3.871399    3.838096    3.716232
   10.000000    3.851924    3.755939    3.650111
   10.100000    3.850646    3.778706    3.607849
   10.200000    3.856091    3.834589    3.678006
   10.300000    3.906570    3.868538    3.698789
   10.400000    3.898728    3.755247    3.618998
   10.500000    3.806034    3.664557    3.537835
   10.600000    3.671127    3.620957    3.428472
   10.700000    3.477805    3.496624    3.430699
   10.800000    3.354731    3.410620    3.443525
   10.900000    3.293286    3.315984    3.360031
   11.000000    3.255444    3.225660    3.303960
   11.100000    3.253553    3.162284    3.283460
   11.200000    3.148108    3.153492    3.298592
   11.300000    3.155509    3.169069    3.266525
   11.400000    3.220480    3.172634    3.173062
   11.500000    3.217325    3.190874    3.188070
   11.600000    3.208647    3.196945    3.244382
   11.700000    3.271052    3.266876    3.288733
   11.800000    3.190373    3.273255    3.340991
   11.900000    3.152312    3.244625    3.294548
   12.000000    3.127036    3.290300    3.228793
   12.500000    3.009774    3.188910    3.021914
   13.000000    2.806514    2.948843    2.971016
   13.500000    2.597562    2.647302    2.751715
   14.000000    2.334829    2.299533    2.281427
   14.500000    1.988018    1.933717    1.965076
   15.000000    1.609872    1.594663    1.632250
   15.500000    1.375090    1.363315    1.363184
   16.000000    1.242543    1.182376    1.190332
   16.500000    1.243226    1.279110    1.400920
   17.000000    1.058154    0.992528    0.951781
   17.500000    0.731392    0.743350    0.756260
   18.000000    0.672938    0.686202    0.683519
   18.500000    0.678156    0.678864    0.644073
   19.000000    0.610273    0.658387    0.652538
   19.500000    0.559214    0.588384    0.604473
   20.000000    0.529349    0.521376    0.542506
   20.500000    0.492401    0.468099    0.483216
   21.000000    0.442041    0.428339    0.457899
   21.500000    0.393405    0.384669    0.402301
   22.000000    0.350083    0.342247    0.354628
   22.500000    0.305593    0.312153    0.309536
   23.000000    0.267246    0.272702    0.272202
   23.500000    0.232967    0.242087    0.241768
```

Every transition under 30 eV was moved up by the 0.668 eV that brings the gap to HSE06's, with its dipole kept, and ε₁ was found again. That takes the mean static permittivity from 5.60 to 5.05, with principal values from 4.77 to 5.43.

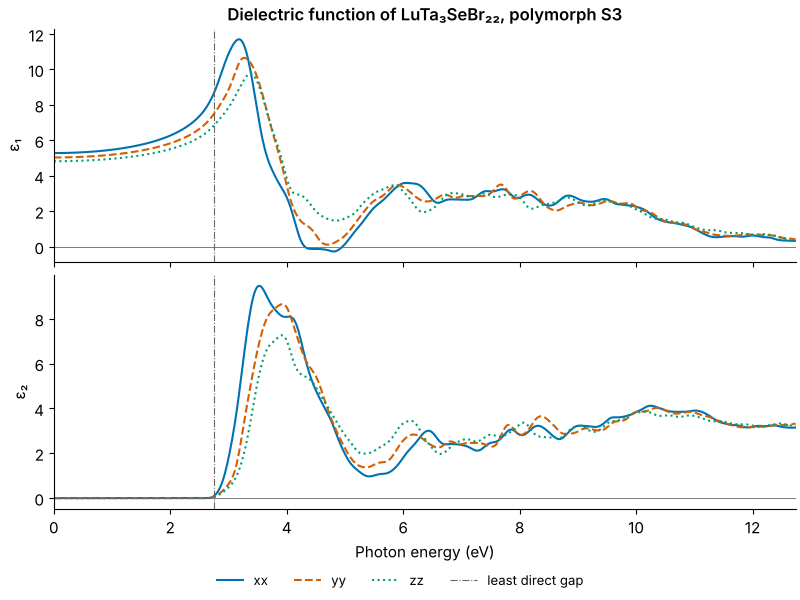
The real (top) and imaginary (bottom) diagonal parts of the dielectric tensor from independent transitions in r²SCAN+rVV10, moved up by 0.67 eV to HSE06's gap, smoothed by 0.05 eV.

The table gives the tensor that results, in the axes above, each value as a mean over 0.02 eV. The complex index is n + ik = √ε, the absorption coefficient is α = 4πk/λ, and the reflectance face on is |(√ε − 1)/(√ε + 1)|². In the table n, k and α are those of the mean of the tensor's diagonal, and R is the mean over its three principal polarisations.

| Energy (eV) | ε₁ xx | ε₁ yy | ε₁ zz | ε₁ xy | ε₁ xz | ε₁ yz | ε₂ xx | ε₂ yy | ε₂ zz | ε₂ xy | ε₂ xz | ε₂ yz | n | k | α (1/µm) | R (%) |
| --- | --- | --- | --- | --- | --- | --- | --- | --- | --- | --- | --- | --- | --- | --- | --- | --- |
| 0.0 | 5.28 | 5.03 | 4.82 | 0.21 | -0.10 | -0.12 | 0.00 | 0.00 | 0.00 | 0.00 | 0.00 | 0.00 | 2.246 | 0.000 | 0.00 | 14.7 |
| 0.5 | 5.33 | 5.07 | 4.85 | 0.21 | -0.10 | -0.12 | 0.00 | 0.00 | 0.00 | 0.00 | 0.00 | 0.00 | 2.255 | 0.000 | 0.00 | 14.8 |
| 1.0 | 5.47 | 5.19 | 4.96 | 0.23 | -0.11 | -0.13 | 0.00 | 0.00 | 0.00 | 0.00 | 0.00 | 0.00 | 2.282 | 0.000 | 0.00 | 15.2 |
| 1.5 | 5.75 | 5.42 | 5.16 | 0.27 | -0.13 | -0.15 | 0.00 | 0.00 | 0.00 | 0.00 | 0.00 | 0.00 | 2.333 | 0.000 | 0.00 | 16.0 |
| 1.8 | 6.02 | 5.64 | 5.34 | 0.31 | -0.14 | -0.17 | 0.00 | 0.00 | 0.00 | 0.00 | 0.00 | 0.00 | 2.380 | 0.000 | 0.00 | 16.6 |
| 1.9 | 6.14 | 5.73 | 5.42 | 0.33 | -0.15 | -0.18 | 0.00 | 0.00 | 0.00 | 0.00 | 0.00 | 0.00 | 2.400 | 0.000 | 0.00 | 16.9 |
| 2.0 | 6.27 | 5.83 | 5.50 | 0.35 | -0.16 | -0.19 | 0.00 | 0.00 | 0.00 | 0.00 | 0.00 | 0.00 | 2.422 | 0.000 | 0.00 | 17.2 |
| 2.1 | 6.42 | 5.95 | 5.60 | 0.38 | -0.17 | -0.20 | 0.00 | 0.00 | 0.00 | 0.00 | 0.00 | 0.00 | 2.447 | 0.000 | 0.00 | 17.6 |
| 2.2 | 6.59 | 6.08 | 5.71 | 0.41 | -0.19 | -0.22 | 0.00 | 0.00 | 0.00 | 0.00 | 0.00 | 0.00 | 2.476 | 0.000 | 0.00 | 18.0 |
| 2.3 | 6.80 | 6.24 | 5.84 | 0.45 | -0.21 | -0.23 | 0.00 | 0.00 | 0.00 | 0.00 | 0.00 | 0.00 | 2.508 | 0.000 | 0.00 | 18.4 |
| 2.4 | 7.05 | 6.42 | 5.99 | 0.50 | -0.23 | -0.26 | 0.00 | 0.00 | 0.00 | 0.00 | 0.00 | 0.00 | 2.546 | 0.000 | 0.00 | 18.9 |
| 2.5 | 7.35 | 6.64 | 6.16 | 0.56 | -0.26 | -0.28 | 0.00 | 0.00 | 0.00 | 0.00 | 0.00 | 0.00 | 2.592 | 0.000 | 0.00 | 19.6 |
| 2.6 | 7.75 | 6.91 | 6.38 | 0.66 | -0.31 | -0.32 | 0.00 | 0.00 | 0.00 | 0.00 | 0.00 | 0.00 | 2.648 | 0.000 | 0.00 | 20.3 |
| 2.7 | 8.29 | 7.26 | 6.66 | 0.80 | -0.38 | -0.38 | 0.00 | 0.00 | 0.00 | 0.00 | 0.00 | 0.00 | 2.721 | 0.000 | 0.00 | 21.3 |
| 2.8 | 9.04 | 7.71 | 7.01 | 1.00 | -0.46 | -0.44 | 0.20 | 0.12 | 0.10 | 0.12 | -0.07 | -0.04 | 2.815 | 0.025 | 0.70 | 22.4 |
| 2.9 | 10.02 | 8.23 | 7.41 | 1.23 | -0.56 | -0.52 | 0.70 | 0.31 | 0.25 | 0.36 | -0.19 | -0.11 | 2.926 | 0.072 | 2.10 | 23.8 |
| 3.0 | 10.92 | 8.82 | 7.83 | 1.27 | -0.56 | -0.56 | 1.74 | 0.60 | 0.47 | 0.78 | -0.39 | -0.21 | 3.035 | 0.154 | 4.69 | 25.3 |
| 3.1 | 11.54 | 9.66 | 8.38 | 1.09 | -0.46 | -0.62 | 3.13 | 1.05 | 0.76 | 1.07 | -0.51 | -0.28 | 3.151 | 0.261 | 8.21 | 27.0 |
| 3.2 | 11.81 | 10.58 | 9.03 | 1.02 | -0.43 | -0.70 | 4.99 | 2.25 | 1.35 | 1.19 | -0.55 | -0.48 | 3.266 | 0.438 | 14.22 | 28.8 |
| 3.3 | 11.17 | 10.69 | 9.63 | 1.13 | -0.48 | -0.60 | 7.12 | 3.91 | 2.30 | 1.53 | -0.73 | -0.74 | 3.308 | 0.671 | 22.46 | 30.3 |
| 3.4 | 9.61 | 10.32 | 9.85 | 0.96 | -0.26 | -0.37 | 8.81 | 5.33 | 3.74 | 2.27 | -1.05 | -0.90 | 3.279 | 0.909 | 31.32 | 31.5 |
| 3.5 | 7.54 | 9.54 | 9.33 | 0.04 | 0.11 | -0.15 | 9.55 | 6.67 | 5.23 | 2.92 | -1.13 | -0.88 | 3.173 | 1.127 | 39.97 | 32.3 |
| 3.6 | 5.74 | 8.43 | 8.31 | -1.15 | 0.47 | -0.05 | 9.34 | 7.67 | 6.30 | 2.73 | -1.04 | -0.84 | 3.024 | 1.285 | 46.89 | 32.8 |
| 3.7 | 4.66 | 7.11 | 7.11 | -1.92 | 0.74 | 0.05 | 8.76 | 8.25 | 6.85 | 1.95 | -0.80 | -0.82 | 2.867 | 1.387 | 52.03 | 32.9 |
| 3.8 | 3.98 | 5.97 | 6.15 | -2.04 | 0.88 | 0.03 | 8.40 | 8.47 | 7.02 | 1.09 | -0.48 | -0.78 | 2.736 | 1.456 | 56.07 | 32.8 |
| 3.9 | 3.38 | 4.83 | 5.17 | -1.94 | 0.83 | 0.09 | 8.12 | 8.67 | 7.32 | 0.50 | -0.12 | -1.00 | 2.612 | 1.538 | 60.79 | 32.9 |
| 4.0 | 2.84 | 3.42 | 3.80 | -1.59 | 0.57 | 0.47 | 8.08 | 8.61 | 7.13 | 0.09 | 0.06 | -1.07 | 2.447 | 1.622 | 65.78 | 32.9 |
| 4.1 | 1.89 | 2.22 | 2.98 | -1.42 | 0.40 | 0.71 | 8.11 | 7.83 | 6.19 | -0.02 | -0.02 | -0.79 | 2.248 | 1.640 | 68.16 | 32.5 |
| 4.2 | 0.65 | 1.59 | 2.97 | -1.25 | 0.46 | 0.72 | 7.56 | 7.02 | 5.57 | -0.19 | -0.12 | -0.67 | 2.083 | 1.612 | 68.64 | 31.8 |
| 4.3 | -0.04 | 1.26 | 2.80 | -1.23 | 0.57 | 0.89 | 6.39 | 6.26 | 5.46 | -0.28 | -0.01 | -0.56 | 1.939 | 1.556 | 67.82 | 31.3 |
| 4.4 | -0.14 | 1.09 | 2.43 | -1.10 | 0.57 | 0.92 | 5.45 | 5.81 | 5.31 | -0.57 | 0.18 | -0.27 | 1.839 | 1.501 | 66.95 | 30.5 |
| 4.5 | -0.13 | 0.67 | 1.98 | -0.76 | 0.39 | 0.82 | 4.79 | 5.49 | 4.98 | -0.77 | 0.32 | -0.14 | 1.732 | 1.469 | 67.00 | 29.5 |
| 4.6 | -0.14 | 0.19 | 1.73 | -0.40 | 0.27 | 0.81 | 4.28 | 4.79 | 4.51 | -0.64 | 0.30 | -0.11 | 1.606 | 1.409 | 65.70 | 28.1 |
| 4.7 | -0.18 | 0.09 | 1.56 | -0.34 | 0.16 | 0.88 | 3.80 | 3.98 | 4.09 | -0.47 | 0.31 | 0.02 | 1.497 | 1.323 | 63.00 | 26.6 |
| 4.8 | -0.31 | 0.18 | 1.47 | -0.33 | 0.07 | 0.81 | 3.24 | 3.30 | 3.65 | -0.43 | 0.24 | 0.25 | 1.392 | 1.221 | 59.38 | 24.9 |
| 4.9 | -0.18 | 0.37 | 1.46 | -0.22 | 0.02 | 0.65 | 2.52 | 2.74 | 3.21 | -0.46 | 0.20 | 0.32 | 1.309 | 1.079 | 53.57 | 21.6 |
| 5.0 | 0.13 | 0.60 | 1.60 | -0.13 | 0.00 | 0.57 | 1.96 | 2.22 | 2.80 | -0.32 | 0.12 | 0.38 | 1.270 | 0.915 | 46.39 | 17.0 |
| 5.1 | 0.56 | 0.98 | 1.73 | -0.15 | 0.01 | 0.40 | 1.51 | 1.77 | 2.50 | -0.22 | 0.08 | 0.38 | 1.285 | 0.750 | 38.75 | 11.9 |
| 5.2 | 0.98 | 1.43 | 1.98 | -0.23 | 0.02 | 0.40 | 1.28 | 1.49 | 2.10 | -0.17 | 0.01 | 0.29 | 1.351 | 0.601 | 31.67 | 8.5 |
| 5.3 | 1.36 | 1.88 | 2.43 | -0.32 | 0.12 | 0.45 | 1.06 | 1.38 | 1.96 | -0.21 | -0.01 | 0.37 | 1.464 | 0.502 | 26.97 | 7.4 |
| 5.4 | 1.82 | 2.27 | 2.73 | -0.38 | 0.18 | 0.36 | 0.95 | 1.36 | 2.00 | -0.33 | 0.07 | 0.45 | 1.575 | 0.456 | 24.96 | 7.7 |
| 5.5 | 2.22 | 2.61 | 3.02 | -0.31 | 0.18 | 0.30 | 1.00 | 1.49 | 2.09 | -0.51 | 0.15 | 0.47 | 1.681 | 0.455 | 25.34 | 9.0 |
| 5.6 | 2.47 | 2.76 | 3.17 | -0.13 | 0.09 | 0.24 | 1.08 | 1.60 | 2.28 | -0.57 | 0.22 | 0.52 | 1.740 | 0.476 | 26.99 | 10.1 |
| 5.7 | 2.75 | 3.00 | 3.30 | -0.01 | 0.03 | 0.14 | 1.08 | 1.60 | 2.40 | -0.54 | 0.20 | 0.57 | 1.799 | 0.471 | 27.19 | 10.9 |
| 5.8 | 3.11 | 3.36 | 3.45 | 0.08 | 0.02 | 0.01 | 1.20 | 1.78 | 2.63 | -0.58 | 0.22 | 0.55 | 1.885 | 0.496 | 29.16 | 12.3 |
| 5.9 | 3.41 | 3.51 | 3.47 | 0.30 | -0.08 | -0.07 | 1.44 | 2.23 | 3.06 | -0.60 | 0.24 | 0.50 | 1.948 | 0.575 | 34.41 | 14.1 |
| 6.0 | 3.61 | 3.38 | 3.11 | 0.53 | -0.18 | -0.11 | 1.81 | 2.58 | 3.35 | -0.42 | 0.19 | 0.46 | 1.950 | 0.662 | 40.24 | 15.2 |
| 6.1 | 3.59 | 3.14 | 2.78 | 0.64 | -0.26 | -0.18 | 2.15 | 2.81 | 3.47 | -0.17 | 0.12 | 0.49 | 1.925 | 0.730 | 45.11 | 15.8 |
| 6.2 | 3.57 | 2.85 | 2.28 | 0.62 | -0.29 | -0.34 | 2.40 | 2.85 | 3.42 | 0.14 | -0.06 | 0.43 | 1.870 | 0.773 | 48.58 | 15.9 |
| 6.3 | 3.46 | 2.61 | 1.94 | 0.40 | -0.16 | -0.47 | 2.77 | 2.73 | 2.98 | 0.35 | -0.18 | 0.29 | 1.810 | 0.781 | 49.87 | 15.4 |
| 6.4 | 3.10 | 2.53 | 1.97 | 0.19 | -0.06 | -0.48 | 3.03 | 2.50 | 2.53 | 0.37 | -0.17 | 0.04 | 1.764 | 0.761 | 49.39 | 14.4 |
| 6.5 | 2.63 | 2.59 | 2.11 | 0.09 | 0.00 | -0.30 | 2.97 | 2.34 | 2.23 | 0.35 | -0.14 | -0.12 | 1.725 | 0.729 | 48.01 | 13.3 |
| 6.6 | 2.43 | 2.77 | 2.41 | 0.00 | 0.00 | -0.16 | 2.59 | 2.22 | 1.96 | 0.32 | -0.09 | -0.09 | 1.722 | 0.655 | 43.82 | 12.1 |
| 6.7 | 2.60 | 2.98 | 2.82 | -0.01 | -0.04 | -0.14 | 2.38 | 2.37 | 1.99 | 0.30 | -0.13 | -0.06 | 1.788 | 0.628 | 42.65 | 12.4 |
| 6.8 | 2.68 | 2.86 | 3.03 | -0.10 | 0.04 | -0.08 | 2.42 | 2.57 | 2.25 | 0.42 | -0.22 | -0.11 | 1.816 | 0.665 | 45.83 | 13.3 |
| 6.9 | 2.66 | 2.72 | 3.02 | -0.35 | 0.16 | 0.02 | 2.41 | 2.44 | 2.46 | 0.35 | -0.18 | -0.07 | 1.805 | 0.676 | 47.24 | 13.5 |
| 7.0 | 2.65 | 2.86 | 2.97 | -0.40 | 0.19 | 0.09 | 2.37 | 2.38 | 2.58 | 0.13 | -0.07 | 0.02 | 1.812 | 0.675 | 47.89 | 13.5 |
| 7.1 | 2.64 | 2.86 | 2.84 | -0.35 | 0.15 | 0.06 | 2.32 | 2.48 | 2.66 | 0.06 | -0.04 | 0.18 | 1.805 | 0.689 | 49.58 | 13.5 |
| 7.2 | 2.68 | 2.86 | 2.79 | -0.37 | 0.19 | -0.09 | 2.16 | 2.45 | 2.53 | -0.02 | -0.06 | 0.21 | 1.794 | 0.664 | 48.44 | 13.1 |
| 7.3 | 2.94 | 2.86 | 2.94 | -0.33 | 0.24 | -0.18 | 2.09 | 2.48 | 2.53 | -0.16 | 0.05 | 0.16 | 1.826 | 0.648 | 47.94 | 13.2 |
| 7.4 | 3.16 | 2.85 | 3.03 | -0.13 | 0.13 | -0.24 | 2.30 | 2.40 | 2.70 | -0.25 | 0.18 | 0.09 | 1.859 | 0.664 | 49.80 | 13.7 |
| 7.5 | 3.10 | 2.98 | 2.87 | 0.07 | -0.01 | -0.24 | 2.49 | 2.29 | 2.87 | -0.05 | 0.07 | -0.03 | 1.859 | 0.685 | 52.09 | 14.0 |
| 7.6 | 3.15 | 3.37 | 2.77 | -0.11 | 0.05 | -0.15 | 2.49 | 2.33 | 2.77 | 0.20 | 0.00 | -0.09 | 1.884 | 0.672 | 51.74 | 14.2 |
| 7.7 | 3.27 | 3.58 | 2.87 | -0.35 | 0.07 | -0.10 | 2.71 | 2.91 | 2.72 | 0.08 | -0.02 | -0.04 | 1.938 | 0.717 | 55.98 | 15.3 |
| 7.8 | 3.15 | 3.09 | 2.96 | -0.27 | 0.13 | -0.11 | 3.04 | 3.36 | 2.90 | -0.04 | -0.05 | -0.02 | 1.927 | 0.804 | 63.58 | 16.4 |
| 7.9 | 2.75 | 2.63 | 2.92 | -0.39 | 0.26 | -0.09 | 3.06 | 3.06 | 3.02 | 0.06 | 0.01 | -0.03 | 1.855 | 0.821 | 65.76 | 16.1 |
| 8.0 | 2.74 | 2.83 | 2.83 | -0.56 | 0.25 | -0.13 | 2.79 | 2.78 | 3.32 | -0.19 | 0.18 | 0.05 | 1.855 | 0.798 | 64.74 | 15.6 |
| 8.1 | 2.93 | 3.07 | 2.36 | -0.45 | 0.13 | -0.26 | 2.83 | 2.88 | 3.40 | -0.41 | 0.27 | -0.03 | 1.858 | 0.817 | 67.09 | 16.0 |
| 8.2 | 2.94 | 3.19 | 2.09 | -0.33 | 0.02 | -0.22 | 3.09 | 3.23 | 3.03 | -0.54 | 0.26 | -0.19 | 1.856 | 0.839 | 69.77 | 16.3 |
| 8.3 | 2.68 | 2.92 | 2.24 | -0.13 | -0.03 | -0.12 | 3.26 | 3.62 | 2.75 | -0.61 | 0.21 | -0.21 | 1.837 | 0.873 | 73.45 | 16.5 |
| 8.4 | 2.42 | 2.47 | 2.36 | 0.00 | -0.05 | -0.09 | 3.17 | 3.67 | 2.73 | -0.62 | 0.23 | -0.28 | 1.791 | 0.891 | 75.87 | 16.4 |
| 8.5 | 2.29 | 2.15 | 2.42 | 0.25 | -0.19 | 0.14 | 2.94 | 3.46 | 2.70 | -0.59 | 0.19 | -0.29 | 1.745 | 0.869 | 74.86 | 15.9 |
| 8.6 | 2.37 | 2.03 | 2.48 | 0.37 | -0.15 | 0.18 | 2.71 | 3.22 | 2.70 | -0.34 | -0.01 | -0.05 | 1.728 | 0.832 | 72.53 | 15.3 |
| 8.7 | 2.66 | 2.07 | 2.64 | 0.27 | 0.00 | 0.05 | 2.59 | 2.91 | 2.64 | -0.19 | 0.01 | -0.01 | 1.749 | 0.776 | 68.45 | 14.5 |
| 8.8 | 2.90 | 2.29 | 2.82 | 0.20 | 0.01 | 0.02 | 2.83 | 2.85 | 2.89 | -0.21 | 0.10 | -0.04 | 1.814 | 0.787 | 70.23 | 15.1 |
| 8.9 | 2.87 | 2.38 | 2.71 | 0.25 | -0.04 | 0.04 | 3.10 | 2.88 | 3.14 | -0.24 | 0.17 | -0.08 | 1.829 | 0.831 | 74.92 | 15.9 |
| 9.0 | 2.69 | 2.49 | 2.52 | 0.29 | -0.16 | 0.10 | 3.25 | 2.96 | 3.23 | -0.18 | 0.14 | 0.00 | 1.821 | 0.864 | 78.85 | 16.4 |
| 9.1 | 2.57 | 2.45 | 2.33 | 0.30 | -0.16 | 0.03 | 3.22 | 3.12 | 3.18 | -0.15 | 0.06 | 0.05 | 1.797 | 0.883 | 81.48 | 16.6 |
| 9.2 | 2.52 | 2.33 | 2.31 | 0.38 | -0.15 | -0.03 | 3.20 | 3.10 | 2.99 | -0.12 | 0.06 | 0.03 | 1.775 | 0.873 | 81.43 | 16.2 |
| 9.3 | 2.56 | 2.35 | 2.48 | 0.40 | -0.22 | -0.03 | 3.16 | 3.03 | 2.94 | 0.03 | 0.01 | -0.01 | 1.785 | 0.852 | 80.32 | 15.9 |
| 9.4 | 2.67 | 2.45 | 2.65 | 0.33 | -0.18 | -0.03 | 3.23 | 3.00 | 3.08 | 0.10 | -0.10 | 0.00 | 1.821 | 0.852 | 81.20 | 16.2 |
| 9.5 | 2.70 | 2.61 | 2.63 | 0.30 | -0.10 | -0.07 | 3.47 | 3.14 | 3.34 | 0.17 | -0.12 | -0.04 | 1.856 | 0.893 | 86.03 | 17.1 |
| 9.6 | 2.48 | 2.56 | 2.46 | 0.21 | -0.05 | -0.01 | 3.63 | 3.39 | 3.45 | 0.23 | -0.11 | -0.08 | 1.843 | 0.947 | 92.17 | 17.9 |
| 9.7 | 2.39 | 2.41 | 2.41 | 0.14 | -0.01 | 0.03 | 3.59 | 3.43 | 3.45 | 0.22 | -0.07 | -0.05 | 1.822 | 0.958 | 94.17 | 17.9 |
| 9.8 | 2.34 | 2.44 | 2.42 | 0.06 | -0.05 | 0.03 | 3.65 | 3.46 | 3.58 | 0.22 | -0.01 | 0.01 | 1.830 | 0.973 | 96.62 | 18.2 |
| 9.9 | 2.34 | 2.47 | 2.27 | 0.04 | -0.13 | -0.06 | 3.70 | 3.66 | 3.77 | 0.16 | -0.08 | 0.05 | 1.838 | 1.009 | 101.22 | 19.0 |
| 10.0 | 2.26 | 2.24 | 2.10 | 0.04 | -0.05 | -0.09 | 3.85 | 3.89 | 3.79 | 0.20 | -0.18 | -0.06 | 1.820 | 1.056 | 107.01 | 19.7 |
| 10.1 | 2.16 | 2.04 | 1.97 | -0.06 | 0.04 | -0.02 | 3.95 | 3.84 | 3.87 | 0.19 | -0.15 | -0.07 | 1.796 | 1.081 | 110.70 | 20.1 |
| 10.2 | 1.97 | 2.01 | 1.74 | -0.11 | 0.06 | -0.02 | 4.12 | 3.89 | 3.87 | 0.11 | -0.11 | -0.05 | 1.775 | 1.115 | 115.31 | 20.6 |
| 10.3 | 1.68 | 1.85 | 1.59 | -0.10 | 0.09 | -0.04 | 4.11 | 4.02 | 3.75 | 0.00 | -0.06 | -0.05 | 1.735 | 1.142 | 119.21 | 21.0 |
| 10.4 | 1.51 | 1.59 | 1.57 | 0.01 | 0.06 | -0.02 | 4.02 | 4.02 | 3.65 | -0.04 | -0.02 | -0.09 | 1.696 | 1.149 | 121.14 | 21.0 |
| 10.5 | 1.40 | 1.42 | 1.55 | 0.08 | 0.05 | 0.02 | 3.92 | 3.92 | 3.69 | 0.03 | -0.04 | -0.05 | 1.668 | 1.152 | 122.58 | 21.0 |
| 10.6 | 1.36 | 1.34 | 1.43 | 0.05 | 0.07 | -0.06 | 3.86 | 3.79 | 3.69 | 0.09 | -0.02 | 0.00 | 1.643 | 1.150 | 123.59 | 20.9 |
| 10.7 | 1.31 | 1.35 | 1.36 | 0.04 | 0.04 | -0.12 | 3.85 | 3.76 | 3.62 | 0.11 | -0.01 | -0.10 | 1.631 | 1.148 | 124.55 | 20.8 |
| 10.8 | 1.23 | 1.30 | 1.36 | -0.02 | 0.05 | -0.07 | 3.85 | 3.79 | 3.63 | 0.17 | -0.02 | -0.18 | 1.624 | 1.157 | 126.70 | 21.0 |
| 10.9 | 1.16 | 1.19 | 1.26 | -0.11 | 0.05 | 0.01 | 3.86 | 3.86 | 3.70 | 0.12 | 0.01 | -0.23 | 1.613 | 1.181 | 130.49 | 21.5 |
| 11.0 | 1.03 | 0.99 | 1.10 | -0.10 | 0.02 | 0.11 | 3.92 | 3.83 | 3.67 | 0.04 | 0.01 | -0.19 | 1.579 | 1.206 | 134.41 | 22.1 |
| 11.1 | 0.83 | 0.88 | 1.00 | -0.08 | 0.03 | 0.13 | 3.88 | 3.72 | 3.60 | 0.03 | -0.04 | -0.12 | 1.540 | 1.212 | 136.38 | 22.2 |
| 11.2 | 0.66 | 0.82 | 0.92 | -0.08 | 0.08 | 0.10 | 3.77 | 3.66 | 3.50 | 0.03 | -0.02 | -0.10 | 1.505 | 1.211 | 137.42 | 22.2 |
| 11.3 | 0.54 | 0.70 | 0.94 | -0.10 | 0.11 | 0.13 | 3.60 | 3.59 | 3.42 | 0.02 | 0.03 | -0.13 | 1.472 | 1.201 | 137.56 | 22.1 |
| 11.4 | 0.53 | 0.65 | 0.93 | -0.10 | 0.07 | 0.19 | 3.42 | 3.46 | 3.44 | -0.05 | 0.12 | -0.07 | 1.451 | 1.185 | 136.87 | 21.8 |
| 11.5 | 0.57 | 0.62 | 0.82 | -0.05 | -0.03 | 0.16 | 3.34 | 3.38 | 3.42 | -0.05 | 0.09 | 0.00 | 1.435 | 1.178 | 137.36 | 21.6 |
| 11.6 | 0.58 | 0.60 | 0.78 | -0.06 | -0.02 | 0.15 | 3.27 | 3.28 | 3.34 | -0.05 | 0.04 | -0.01 | 1.417 | 1.164 | 136.81 | 21.3 |
| 11.7 | 0.60 | 0.62 | 0.77 | -0.03 | -0.03 | 0.17 | 3.26 | 3.21 | 3.30 | -0.09 | 0.04 | 0.04 | 1.412 | 1.153 | 136.75 | 21.0 |
| 11.8 | 0.54 | 0.65 | 0.77 | 0.00 | -0.02 | 0.13 | 3.22 | 3.15 | 3.28 | -0.07 | -0.01 | 0.09 | 1.403 | 1.147 | 137.12 | 20.9 |
| 11.9 | 0.59 | 0.69 | 0.72 | 0.01 | 0.03 | 0.08 | 3.14 | 3.16 | 3.30 | -0.09 | 0.03 | 0.10 | 1.402 | 1.140 | 137.54 | 20.7 |
| 12.0 | 0.64 | 0.68 | 0.64 | 0.07 | -0.01 | 0.05 | 3.18 | 3.16 | 3.23 | -0.10 | 0.08 | 0.09 | 1.399 | 1.141 | 138.73 | 20.7 |
| 12.1 | 0.59 | 0.68 | 0.68 | 0.12 | -0.07 | 0.03 | 3.24 | 3.19 | 3.16 | -0.03 | 0.07 | 0.10 | 1.398 | 1.143 | 140.18 | 20.8 |
| 12.2 | 0.53 | 0.65 | 0.71 | 0.11 | -0.13 | -0.01 | 3.20 | 3.19 | 3.21 | 0.02 | 0.01 | 0.07 | 1.394 | 1.146 | 141.75 | 20.9 |
| 12.3 | 0.53 | 0.66 | 0.67 | 0.08 | -0.08 | -0.02 | 3.23 | 3.21 | 3.26 | 0.06 | -0.10 | 0.04 | 1.399 | 1.156 | 144.14 | 21.1 |
| 12.4 | 0.40 | 0.59 | 0.62 | 0.04 | 0.01 | -0.01 | 3.25 | 3.28 | 3.31 | 0.08 | -0.09 | 0.03 | 1.390 | 1.180 | 148.32 | 21.8 |
| 12.5 | 0.35 | 0.50 | 0.48 | 0.01 | 0.03 | 0.00 | 3.17 | 3.27 | 3.34 | 0.07 | -0.04 | 0.04 | 1.366 | 1.193 | 151.09 | 22.2 |
| 12.6 | 0.33 | 0.48 | 0.37 | 0.00 | 0.00 | -0.03 | 3.15 | 3.24 | 3.27 | 0.04 | -0.01 | 0.05 | 1.349 | 1.194 | 152.47 | 22.3 |
| 12.7 | 0.33 | 0.43 | 0.33 | 0.02 | -0.02 | -0.06 | 3.13 | 3.32 | 3.21 | 0.04 | -0.04 | 0.01 | 1.343 | 1.199 | 154.37 | 22.5 |
| 13.0 | 0.08 | 0.12 | 0.17 | -0.03 | 0.07 | -0.07 | 3.12 | 3.21 | 3.16 | 0.07 | -0.04 | 0.00 | 1.282 | 1.234 | 162.57 | 23.8 |
| 13.5 | -0.15 | -0.17 | -0.03 | -0.03 | -0.01 | 0.03 | 2.82 | 3.05 | 2.98 | 0.04 | 0.01 | -0.03 | 1.190 | 1.238 | 169.45 | 24.8 |
| 14.0 | -0.32 | -0.41 | -0.35 | -0.09 | 0.04 | 0.01 | 2.60 | 2.70 | 2.78 | 0.02 | 0.00 | -0.03 | 1.085 | 1.240 | 176.00 | 26.3 |
| 14.5 | -0.56 | -0.60 | -0.72 | -0.06 | 0.03 | 0.06 | 2.46 | 2.39 | 2.44 | -0.08 | 0.00 | 0.00 | 0.970 | 1.252 | 183.99 | 28.8 |
| 15.0 | -0.74 | -0.78 | -0.75 | 0.02 | 0.00 | 0.02 | 2.11 | 2.09 | 2.11 | -0.04 | -0.02 | 0.03 | 0.861 | 1.223 | 185.92 | 30.6 |
| 15.5 | -0.77 | -0.75 | -0.74 | 0.01 | -0.01 | 0.01 | 1.71 | 1.67 | 1.70 | -0.03 | 0.02 | 0.04 | 0.742 | 1.140 | 179.13 | 31.5 |
| 16.0 | -0.65 | -0.62 | -0.64 | 0.03 | 0.00 | 0.02 | 1.42 | 1.41 | 1.43 | 0.02 | 0.01 | 0.01 | 0.679 | 1.048 | 169.91 | 30.7 |
| 16.5 | -0.51 | -0.54 | -0.51 | -0.03 | 0.01 | 0.01 | 1.26 | 1.21 | 1.22 | 0.04 | -0.02 | 0.01 | 0.638 | 0.964 | 161.25 | 29.4 |
| 17.0 | -0.40 | -0.37 | -0.34 | -0.01 | 0.00 | 0.01 | 1.25 | 1.27 | 1.31 | -0.07 | 0.02 | 0.04 | 0.693 | 0.921 | 158.76 | 25.4 |
| 17.5 | -0.55 | -0.55 | -0.57 | 0.07 | -0.02 | 0.00 | 1.18 | 1.05 | 0.98 | 0.09 | -0.02 | -0.03 | 0.570 | 0.939 | 166.62 | 32.2 |
| 18.0 | -0.53 | -0.47 | -0.44 | -0.04 | 0.01 | -0.02 | 0.81 | 0.81 | 0.81 | 0.00 | -0.02 | 0.02 | 0.482 | 0.843 | 153.77 | 33.7 |
| 18.5 | -0.31 | -0.28 | -0.28 | -0.02 | 0.01 | -0.02 | 0.69 | 0.70 | 0.70 | -0.02 | 0.00 | 0.00 | 0.481 | 0.721 | 135.27 | 29.1 |
| 19.0 | -0.18 | -0.16 | -0.14 | -0.01 | 0.00 | 0.01 | 0.65 | 0.67 | 0.65 | -0.01 | 0.01 | -0.01 | 0.508 | 0.647 | 124.57 | 24.5 |
| 19.5 | -0.14 | -0.13 | -0.11 | -0.01 | 0.00 | 0.02 | 0.62 | 0.67 | 0.70 | -0.03 | 0.02 | 0.01 | 0.525 | 0.631 | 124.80 | 23.0 |
| 20.0 | -0.10 | -0.13 | -0.12 | 0.01 | 0.00 | 0.00 | 0.59 | 0.64 | 0.64 | -0.02 | 0.00 | 0.01 | 0.510 | 0.612 | 124.08 | 23.2 |
| 20.5 | -0.05 | -0.09 | -0.06 | -0.01 | 0.00 | 0.01 | 0.54 | 0.55 | 0.56 | -0.01 | 0.00 | 0.00 | 0.493 | 0.558 | 115.89 | 22.4 |
| 21.0 | -0.02 | -0.04 | -0.02 | 0.00 | 0.00 | 0.01 | 0.50 | 0.48 | 0.50 | -0.01 | 0.00 | 0.01 | 0.484 | 0.511 | 108.69 | 21.5 |
| 21.5 | 0.00 | 0.01 | 0.02 | 0.00 | -0.01 | 0.01 | 0.46 | 0.44 | 0.46 | -0.01 | 0.01 | 0.02 | 0.483 | 0.470 | 102.51 | 20.2 |
| 22.0 | 0.03 | 0.04 | 0.03 | 0.00 | -0.01 | -0.01 | 0.41 | 0.39 | 0.42 | -0.01 | 0.00 | 0.01 | 0.471 | 0.432 | 96.29 | 19.8 |
| 22.5 | 0.06 | 0.07 | 0.06 | 0.01 | 0.00 | -0.01 | 0.37 | 0.36 | 0.37 | 0.00 | 0.00 | 0.01 | 0.468 | 0.392 | 89.44 | 18.9 |
| 23.0 | 0.09 | 0.11 | 0.10 | 0.00 | 0.00 | 0.00 | 0.32 | 0.32 | 0.33 | 0.00 | 0.00 | 0.00 | 0.468 | 0.343 | 79.91 | 17.7 |
| 23.5 | 0.13 | 0.14 | 0.13 | 0.00 | 0.00 | -0.01 | 0.28 | 0.29 | 0.29 | 0.00 | 0.00 | 0.00 | 0.472 | 0.304 | 72.30 | 16.4 |
| 24.0 | 0.16 | 0.17 | 0.16 | 0.00 | 0.00 | 0.00 | 0.24 | 0.25 | 0.26 | 0.00 | 0.00 | 0.00 | 0.481 | 0.260 | 63.26 | 14.9 |
| 24.5 | 0.20 | 0.19 | 0.19 | 0.00 | 0.00 | 0.00 | 0.22 | 0.22 | 0.22 | 0.00 | 0.00 | 0.00 | 0.494 | 0.223 | 55.32 | 13.4 |

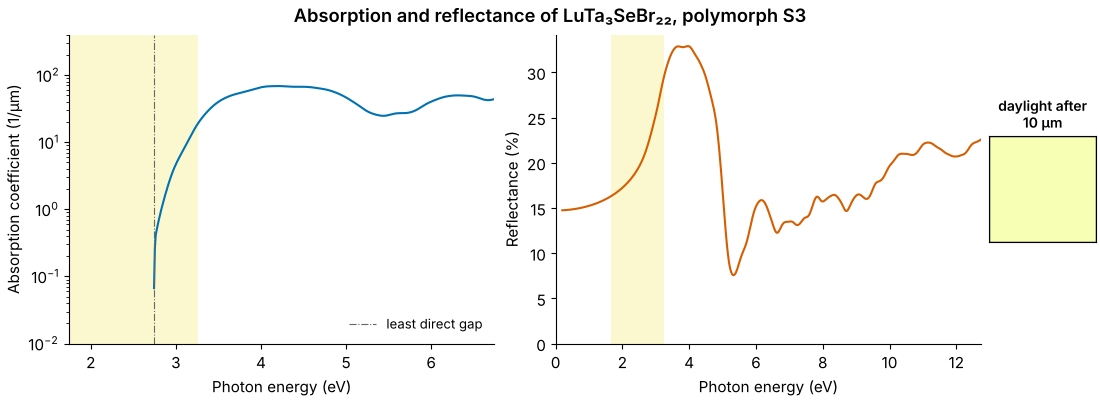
The absorption coefficient of the mean permittivity (left), and the reflectance face on as a mean over polarisations, smoothed by 0.05 eV (middle), moved up by 0.67 eV to HSE06's gap. Yellow marks the visible range. The square is the colour of daylight after 10 µm of the crystal, with no loss to reflection.

Daylight that has passed 10 µm of the crystal has the CIELAB coordinates L* 100, a* -17, b* 38, which is yellow-green. With no shift it has L* 48, a* 86, b* 83, which is red. Daylight and the eye are the CIE's standards, D65 and the observer of 1931.

These are the most prominent peaks of the mean ε₂ between bands below 13 eV, after smoothing by 0.1 eV. The shares are those of the transitions within 0.25 eV of each, by the shells on which they start and end.

| Energy (eV) | ε₂ | Largest shares |
| --- | --- | --- |
| 3.84 | 7.97 | Br p → Ta d 53%, Br p → Br p 27% and Br p → Se p 11% |
| 6.22 | 2.82 | Br p → Ta d 42%, Br p → Lu d 23% and Br p → Br p 20% |
| 10.26 | 3.94 | Br p → Br d 30%, Br p → Br p 23% and Br p → Br s 12% |

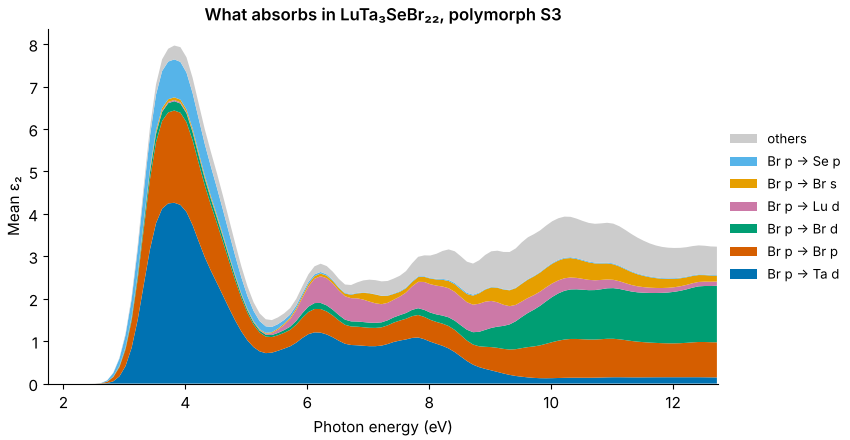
The mean ε₂, moved up by 0.67 eV to HSE06's gap, smoothed by 0.1 eV and split by the shells on which its transitions start and end. The shares are those at the coarser mesh's points, by the states' weights in the atoms' spheres.

#### Energy loss and films

A fast electron loses energy in proportion to −Im(1/ε), which peaks at a plasmon, where ε₁ passes through zero. A peak at which ε₁ stays far from zero comes from transitions between bands, and the main plasmon can lie above the range shown. Local fields, which are left out, move such peaks, and transitions above 30 eV count here only by their static part. The curve is highest near the end of its range, and isn't reliable there, since local fields can damp such a rise strongly and the calculated bands are running out.

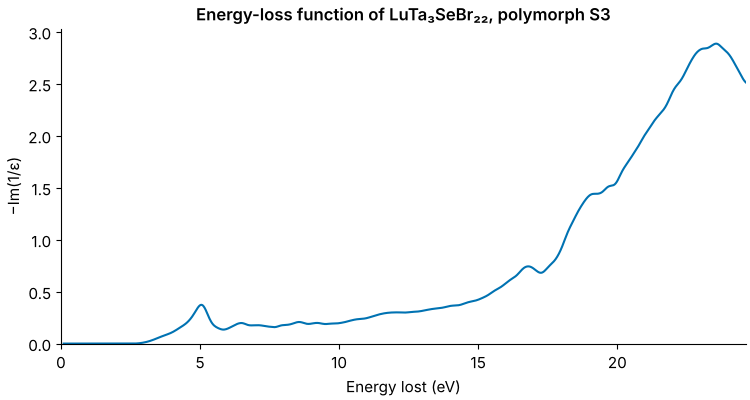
The loss function of the mean permittivity, as fast electrons would see it at small angles, moved up by 0.67 eV to HSE06's gap, smoothed by 0.1 eV.

| Peak (eV) | −Im(1/ε) | ε₁ there | ε₂ there |
| --- | --- | --- | --- |
| 23.56 | 2.89 | 0.13 | 0.28 |

A free-standing film of thickness d passes the share |(1 − r²) e^(iδ) / (1 − r² e^(2iδ))|² of the light, with r = (√ε − 1)/(√ε + 1) and δ = 2π √ε d/λ. The table gives it in %, for the mean permittivity.

| Wavelength (nm) | 50 nm | 200 nm | 1000 nm |
| --- | --- | --- | --- |
| 193 | 7.7 | 0.0 | 0.0 |
| 248 | 10.8 | 0.0 | 0.0 |
| 355 | 7.9 | 0.0 | 0.0 |
| 405 | 40.5 | 16.2 | 0.1 |
| 486 | 44.8 | 78.4 | 65.8 |
| 589 | 50.8 | 55.8 | 58.0 |
| 656 | 55.1 | 50.8 | 59.7 |
| 1064 | 74.6 | 86.9 | 62.3 |
| 1550 | 85.9 | 56.3 | 95.9 |
| 2500 | 94.0 | 59.8 | 78.5 |

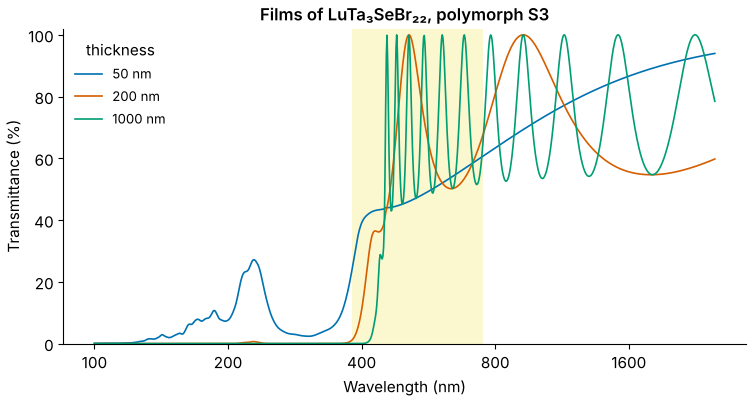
The transmittance of free-standing films of fine grains, with their interference fringes, moved up by 0.67 eV to HSE06's gap. Yellow marks the visible range.

#### Refractive index

Under the gap the principal indices are the roots of the tensor's eigenvalues, and the birefringence is the greatest less the least. The lattice's part, which lowers the index in the infrared, is left out.

| Wavelength (nm) | Least | Middle | Greatest | Mean | Birefringence |
| --- | --- | --- | --- | --- | --- |
| 486 | 2.475 | 2.546 | 2.822 | 2.615 | 0.347 |
| 589 | 2.347 | 2.403 | 2.588 | 2.446 | 0.240 |
| 656 | 2.308 | 2.359 | 2.522 | 2.396 | 0.214 |
| 1064 | 2.225 | 2.267 | 2.392 | 2.295 | 0.167 |
| 1550 | 2.202 | 2.242 | 2.358 | 2.268 | 0.156 |
| 2500 | 2.191 | 2.230 | 2.341 | 2.254 | 0.151 |
| 5000 | 2.185 | 2.224 | 2.333 | 2.247 | 0.148 |

The Abbe number is (n₅₈₉ − 1)/(n₄₈₆ − n₆₅₆) = 1.4463/0.21830 = 7. Infrared phonons and excitons, which are missing, would both lower it.

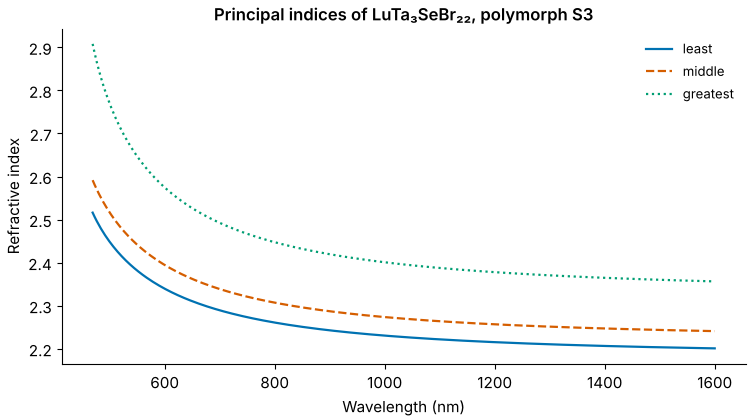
The three principal refractive indices where the crystal doesn't absorb by direct transitions, moved up by 0.67 eV to HSE06's gap. The lattice's part is left out.

Up to 2.06 eV the mean permittivity fits Sellmeier's form n² = 2.8276 + 2.2184 λ²/(λ² − 0.10375), with λ in µm, and misses by 3.9e-04 as a root mean square. From it come the group index, n − λ dn/dλ, and the dispersion of the group velocity, λ³/(2πc²) d²n/dλ². The lattice's part, which turns the dispersion negative in the infrared, is left out.

| Wavelength (nm) | Index | Group index | Dispersion (fs²/mm) |
| --- | --- | --- | --- |
| 656 | 2.398 | 2.785 | 1849 |
| 1064 | 2.296 | 2.403 | 679 |
| 1550 | 2.269 | 2.315 | 400 |
| 2500 | 2.255 | 2.272 | 229 |

#### Excitons

The gap is indirect, so this is the exciton between the two band edges, and not the one that light makes directly. The band structure's run gave the edges' curvatures along x, y and z, as inverse masses in units of the free electron's: 0.252, 0.220, 0.010 for holes and 0.409, 0.147, 0.031 for electrons. Their means are 0.161 and 0.196, so the reduced mass is μ = 1/(0.161 + 0.196) = 2.806. With the electronic permittivity ε = 5.05, the hydrogen model binds an exciton by 13.606 eV × μ/ε² = 1500 meV, at a radius of 0.529 Å × ε/μ = 1.0 Å. That radius is under 8 Å, the least at which the model is trusted here, so the number only says that the exciton is tightly bound.

#### As a solar absorber

A film of thickness d with a mirror behind it absorbs the share 1 − exp(−2αd) of each energy in the standard spectrum AM1.5G (ASTM G173, 1000 W/m²), which gives its short-circuit current J. Its dark current is taken as the emission of a perfect absorber with its gap of 2.7383 eV, without spin–orbit coupling, at 300 K: J₀ = 2πq (kT)³ (x² + 2x + 2) exp(−x)/(h³c²) = 3.12e-40 mA/cm², with q the electron's charge and x the gap over kT. So a weak edge lowers the current, and isn't allowed to raise the open-circuit voltage, V = kT ln(J/J₀ + 1)/q. The efficiency is the greatest power on the diode's curve, J × V × the fill factor, over the sunlight's. All the sunlight above the gap would give 3.6 mA/cm² and 8.1%, which is Shockley and Queisser's limit. Defects, reflection and transport are left out.

| Thickness (nm) | J (mA/cm²) | Share of the light above the gap (%) | V (V) | Fill factor | Efficiency (%) |
| --- | --- | --- | --- | --- | --- |
| 50 | 1.69 | 46 | 2.365 | 0.940 | 3.7 |
| 100 | 2.13 | 59 | 2.371 | 0.940 | 4.8 |
| 200 | 2.56 | 71 | 2.376 | 0.940 | 5.7 |
| 500 | 3.04 | 84 | 2.380 | 0.941 | 6.8 |
| 1000 | 3.30 | 91 | 2.383 | 0.941 | 7.4 |
| 2000 | 3.47 | 95 | 2.384 | 0.941 | 7.8 |
| 5000 | 3.56 | 98 | 2.384 | 0.941 | 8.0 |

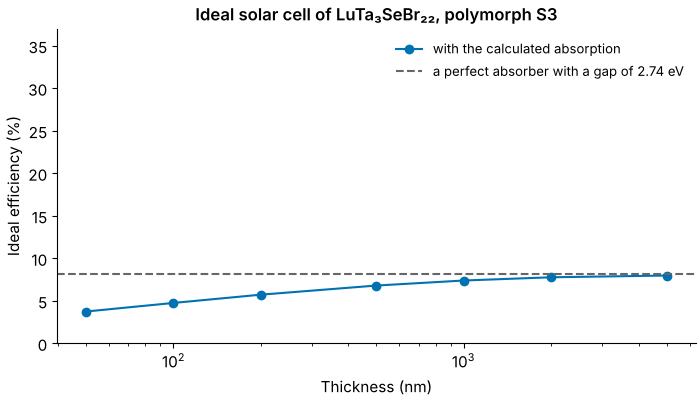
An ideal solar cell's efficiency against the film's thickness, with two passes of the light and a perfect absorber's dark current.

#### Error bars

Each value was found again from the coarser mesh's spectrum, and with the gap raised by its own error bar. Its error bar is the root of the sum of the two changes' squares. That covers the sampling of the Brillouin zone alone. The last column has each value with r²SCAN+rVV10's own gap, and so shows how much it hangs on the functional. Neither covers excitons, local fields or the lattice's motion.

|  | Finer mesh | Coarser mesh | Gap raised by its error bar | ± | With no shift |
| --- | --- | --- | --- | --- | --- |
| Mean electronic permittivity after the shift | 5.046 | 5.071 | 5.043 | 0.025 | 5.596 |
| Least principal permittivity | 4.768 | 4.779 | 4.765 | 0.012 | 5.243 |
| Greatest principal permittivity | 5.432 | 5.450 | 5.429 | 0.018 | 6.092 |
| Mean index at 589 nm | 2.4463 | 2.4542 | 2.4449 | 0.0081 | – |
| Birefringence at 589 nm without local fields | 0.2405 | 0.2413 | 0.2398 | 0.0010 | – |
| Abbe number | 6.6 | 6.6 | 6.7 | 0.0 | – |
| Energy at which absorption first reaches 1 per µm (eV) | 2.829 | 2.845 | 2.833 | 0.016 | 2.187 |
| Absorption 0.5 eV above the least direct gap (1/µm) | 17.67 | 20.62 | 17.70 | 2.95 | 13.90 |
| Absorption 1 eV above the least direct gap (1/µm) | 53.77 | 57.14 | 53.83 | 3.38 | 43.76 |
| Ideal solar efficiency of a 500 nm film (%) | 6.80 | 6.62 | 6.76 | 0.18 | 18.40 |
| Ideal solar efficiency of a 2 µm film (%) | 7.77 | 7.71 | 7.73 | 0.07 | 20.55 |
| Solar limit of a perfect absorber with the same gap (%) | 8.15 | 8.15 | 8.07 | 0.07 | 21.32 |
| Reflectance at 589 nm (%) | 17.60 | 17.71 | 17.58 | 0.11 | 22.66 |

The error bar of HSE06's gaps is the 0.0042 eV between its two meshes, and covers the mesh alone.

#### Limits

The shift rests on HSE06. Another hybrid can give another gap, which the error bars don't cover.

The exciton's radius is too small for the hydrogen model, so its binding is only a rough size.

Local fields differ between the axes, so they can change the birefringence by far more than its error bar here. A self-consistent response to a field includes them, and this spectrum doesn't.

Gaussians at a few k-points give the absorption just above the edge as separate bumps, and what they spill under the least direct gap is cut from ε₂ but kept in ε₁. So the onset and any thin film's efficiency are rough.

```

mean index at 589 nm: 2.451, not 2.446 (0.2% more)
local fields are still left out, and the other values, tables and pictures keep the first bands
wall time: 1893 s on 16 CPU cores (Intel(R) Xeon(R) Processor)
```

Further known sources of error: the limited number of empty bands.

## Carrier masses of LuTa3SeBr22 (S3)

The bands are VASP's, in r²SCAN, with a Hubbard U where the polymorph has one.

The values are those of state S3, which stands for the polymorph.

### The bands

The cell, in Å, is the one relaxed in r²SCAN+rVV10, with 54 atoms. Tensors below are in its Cartesian frame, directions in square brackets are the nearest short multiples of its vectors, within 8°, and k-points are fractions of its reciprocal vectors.

```
    6.5866     0.0037    -0.0033
   -1.3294    13.6077     0.0001
   -2.0955    -4.6716    18.9148
```

The density was found in r²SCAN without spin–orbit coupling, in VASP, with plane waves to 500 eV on a 4×2×2 mesh. rVV10, which serves the forces, is left out.

VASP printed these iterations, with the energy, its change and the residuals:

```
       N       E                     dE             d eps       ncg     rms          rms(c)
DAV:   1    -0.105140975295E+04   -0.10514E+04   -0.11160E+01  8445   0.108E+01    0.917E+01
DAV:   2    -0.105126828902E+04    0.14146E+00   -0.62925E-01  9720   0.348E+00    0.557E+01
DAV:   3    -0.105137127771E+04   -0.10299E+00   -0.27493E-01  8640   0.159E+00    0.627E+00
DAV:   4    -0.105127594876E+04    0.95329E-01   -0.78984E-02  7680   0.911E-01    0.124E+00
DAV:   5    -0.105128006143E+04   -0.41127E-02   -0.30868E-02  9630   0.554E-01    0.401E-01
DAV:   6    -0.105128037300E+04   -0.31157E-03   -0.39071E-03  9075   0.160E-01    0.158E-01
DAV:   7    -0.105128037060E+04    0.24037E-05   -0.21657E-04  5670   0.663E-02    0.120E-01
DAV:   8    -0.105128037644E+04   -0.58406E-05   -0.11268E-04  4260   0.407E-02    0.427E-02
DAV:   9    -0.105128038377E+04   -0.73326E-05   -0.45140E-05  3960   0.256E-02
   1 F= -.10512804E+04 E0= -.10512804E+04  d E =-.198774E-20
```

Transport needs the bands' slopes within a few kT of each edge, which a uniform mesh smooths over where a valley is narrow. So the levels were found on a 6×4×4 mesh. No band bends sharply enough near an edge to need a finer spacing there. The mesh has 52 distinct k-points. 50 valence and 24 conduction bands come within 1.2 eV of the edges, and BoltzTraP2 fitted each by a Fourier series that reaches 140 Å in real space. The density, the levels and the fit took 5727 s on 60 CPUs (Intel Xeon).

These are the levels in eV that VASP returned at those k-points, beginning with the nearest to either edge. V1 is the highest valence level and C1 the lowest conduction level.

| k | V3 | V2 | V1 | C1 | C2 | C3 |
| --- | --- | --- | --- | --- | --- | --- |
| (0, 0, 0.5) | −0.1998 | −0.1886 | −0.1498 | 1.9342 | 2.0873 | 2.2692 |
| (0, 0, 0.25) | −0.1966 | −0.1874 | −0.1478 | 1.9347 | 2.0871 | 2.2674 |
| (0, 0, 0) | −0.1931 | −0.1883 | −0.1464 | 1.9352 | 2.0869 | 2.2655 |
| (0.167, −0.25, 0) | −0.1983 | −0.1648 | −0.1282 | 1.9700 | 2.1023 | 2.2668 |
| (0.167, −0.25, −0.25) | −0.1944 | −0.1702 | −0.1291 | 1.9697 | 2.1029 | 2.2747 |
| (0.167, 0.5, 0) | −0.2046 | −0.1712 | −0.1299 | 1.9765 | 2.0959 | 2.2580 |
| (0.167, −0.25, 0.25) | −0.1993 | −0.1664 | −0.1316 | 1.9696 | 2.1024 | 2.2619 |
| (0, 0.25, 0.5) | −0.2081 | −0.1931 | −0.1531 | 1.9402 | 2.0809 | 2.2624 |
| (0, 0.25, −0.25) | −0.2117 | −0.1913 | −0.1537 | 1.9403 | 2.0815 | 2.2623 |
| (0.167, 0.5, −0.25) | −0.2037 | −0.1750 | −0.1320 | 1.9765 | 2.0956 | 2.2603 |
| (0, 0.25, 0.25) | −0.1982 | −0.1915 | −0.1485 | 1.9407 | 2.0807 | 2.2678 |
| (0, 0.25, 0) | −0.2093 | −0.1882 | −0.1484 | 1.9408 | 2.0812 | 2.2677 |
| (0.167, −0.25, 0.5) | −0.1969 | −0.1722 | −0.1323 | 1.9693 | 2.1029 | 2.2684 |
| (0.167, 0.5, 0.25) | −0.2028 | −0.1697 | −0.1361 | 1.9759 | 2.0961 | 2.2523 |
| (0.167, 0.5, 0.5) | −0.2048 | −0.1743 | −0.1378 | 1.9759 | 2.0958 | 2.2546 |
| (0, 0.5, 0) | −0.2020 | −0.1860 | −0.1508 | 1.9471 | 2.0748 | 2.2691 |
| (0, 0.5, 0.25) | −0.2101 | −0.1930 | −0.1537 | 1.9471 | 2.0741 | 2.2618 |
| (0, 0.5, 0.5) | −0.2183 | −0.2017 | −0.1575 | 1.9471 | 2.0735 | 2.2566 |
| (0.5, 0.5, 0.5) | −0.2031 | −0.1786 | −0.1425 | 2.0818 | 2.1677 | 2.2909 |
| (0.5, 0.5, 0.25) | −0.2042 | −0.1772 | −0.1429 | 2.0817 | 2.1678 | 2.2970 |
| (0.5, 0.5, 0) | −0.2055 | −0.1755 | −0.1436 | 2.0816 | 2.1680 | 2.3043 |
| (0.167, 0, 0) | −0.1912 | −0.1689 | −0.1439 | 1.9715 | 2.0984 | 2.2655 |
| (0.167, 0.25, 0) | −0.1885 | −0.1838 | −0.1441 | 1.9782 | 2.0919 | 2.2592 |
| (0.167, 0, 0.25) | −0.1892 | −0.1705 | −0.1468 | 1.9714 | 2.0978 | 2.2694 |
| (0.167, 0, −0.25) | −0.1935 | −0.1740 | −0.1473 | 1.9713 | 2.0986 | 2.2699 |
| (0.167, 0.25, 0.25) | −0.1946 | −0.1755 | −0.1484 | 1.9780 | 2.0914 | 2.2601 |
| (0.167, 0.25, −0.25) | −0.1959 | −0.1813 | −0.1491 | 1.9784 | 2.0913 | 2.2595 |
| (0.167, 0, 0.5) | −0.1921 | −0.1771 | −0.1494 | 1.9712 | 2.0981 | 2.2746 |
| (0.333, −0.25, −0.25) | −0.2031 | −0.1888 | −0.1510 | 2.0431 | 2.1419 | 2.2883 |
| (0.333, −0.25, 0) | −0.1980 | −0.1869 | −0.1515 | 2.0435 | 2.1419 | 2.2806 |
| (0.333, −0.25, 0.5) | −0.2044 | −0.1926 | −0.1522 | 2.0432 | 2.1410 | 2.2925 |
| (0.333, −0.25, 0.25) | −0.2010 | −0.1929 | −0.1532 | 2.0435 | 2.1410 | 2.2842 |
| (0.5, 0.25, 0.5) | −0.2076 | −0.1900 | −0.1536 | 2.0831 | 2.1643 | 2.2945 |
| (0.167, 0.25, 0.5) | −0.1969 | −0.1752 | −0.1541 | 1.9782 | 2.0908 | 2.2607 |
| (0.5, 0.25, 0.25) | −0.2091 | −0.1896 | −0.1543 | 2.0841 | 2.1639 | 2.3047 |
| (0.5, 0.25, −0.25) | −0.2073 | −0.1888 | −0.1544 | 2.0833 | 2.1645 | 2.2943 |
| (0.5, 0.25, 0) | −0.2112 | −0.1885 | −0.1552 | 2.0842 | 2.1641 | 2.3019 |
| (0.333, 0.5, −0.25) | −0.2041 | −0.1891 | −0.1553 | 2.0442 | 2.1430 | 2.2674 |
| (0.333, 0.5, 0) | −0.2014 | −0.1932 | −0.1560 | 2.0450 | 2.1424 | 2.2695 |
| (0.333, 0.5, 0.5) | −0.2054 | −0.1887 | −0.1585 | 2.0443 | 2.1436 | 2.2643 |
| (0.333, 0.5, 0.25) | −0.2012 | −0.1937 | −0.1598 | 2.0451 | 2.1429 | 2.2663 |
| (0.333, 0, 0.5) | −0.2133 | −0.2036 | −0.1709 | 2.0469 | 2.1341 | 2.2872 |
| (0.333, 0, −0.25) | −0.2083 | −0.1983 | −0.1719 | 2.0476 | 2.1349 | 2.2731 |
| (0.333, 0, 0.25) | −0.2112 | −0.2010 | −0.1733 | 2.0471 | 2.1343 | 2.2889 |
| (0.333, 0, 0) | −0.2044 | −0.1986 | −0.1742 | 2.0477 | 2.1351 | 2.2742 |
| (0.5, 0, 0.5) | −0.2065 | −0.1930 | −0.1759 | 2.0838 | 2.1613 | 2.2997 |
| (0.5, 0, 0.25) | −0.2069 | −0.1980 | −0.1762 | 2.0851 | 2.1609 | 2.2996 |
| (0.5, 0, 0) | −0.2070 | −0.2052 | −0.1764 | 2.0864 | 2.1605 | 2.2988 |
| (0.333, 0.25, 0.5) | −0.2129 | −0.1944 | −0.1795 | 2.0483 | 2.1365 | 2.2638 |
| (0.333, 0.25, −0.25) | −0.2105 | −0.1936 | −0.1798 | 2.0489 | 2.1361 | 2.2600 |
| (0.333, 0.25, 0) | −0.2128 | −0.2003 | −0.1826 | 2.0495 | 2.1355 | 2.2670 |
| (0.333, 0.25, 0.25) | −0.2118 | −0.1999 | −0.1846 | 2.0489 | 2.1360 | 2.2720 |

BoltzTraP2 returned −0.1256 eV for the valence band's top and 1.9342 eV for the conduction band's bottom. Their difference is a gap of 2.060 eV, against 2.070 eV in the run that relaxed the cell, which had rVV10 and other settings. A semilocal gap is too narrow, and a hybrid functional widens it by mixing in exact exchange. In separate runs in our DFT code, the dielectric-dependent hybrid of r²SCAN made this state's gap 1.354 eV wider than r²SCAN did, so for transport the two sides were moved that much further apart. That matters only for carriers that heat excites across it, and leaves the masses as they are.

A series can swing between its points, so 40 further k-points beside the edges were calculated and kept out of the fit:

| k | V1 calculated | V1 fitted | C1 calculated | C1 fitted |
| --- | --- | --- | --- | --- |
| (0.005, −0.018, −0.011) | −0.1463 | −0.1464 | 1.9352 | 1.9352 |
| (−0.026, −0.013, 0.028) | −0.1460 | −0.1463 | 1.9362 | 1.9362 |
| (−0.016, 0.048, −0.071) | −0.1460 | −0.1464 | 1.9356 | 1.9356 |
| (−0.068, 0.088, 0.057) | −0.1384 | −0.1420 | 1.9411 | 1.9412 |
| (0.005, −0.018, 0.239) | −0.1479 | −0.1479 | 1.9347 | 1.9348 |
| (−0.026, −0.013, 0.278) | −0.1478 | −0.1484 | 1.9356 | 1.9357 |
| (−0.016, 0.048, 0.179) | −0.1456 | −0.1464 | 1.9354 | 1.9354 |
| (−0.068, 0.088, 0.307) | −0.1396 | −0.1439 | 1.9406 | 1.9408 |
| (0.005, −0.018, 0.489) | −0.1497 | −0.1498 | 1.9342 | 1.9343 |
| (−0.026, −0.013, −0.472) | −0.1490 | −0.1496 | 1.9353 | 1.9353 |
| (−0.016, 0.048, 0.429) | −0.1485 | −0.1490 | 1.9347 | 1.9348 |
| (−0.068, 0.088, −0.443) | −0.1420 | −0.1455 | 1.9402 | 1.9405 |
| (0.005, 0.232, 0.489) | −0.1531 | −0.1529 | 1.9397 | 1.9397 |
| (−0.026, 0.237, −0.472) | −0.1487 | −0.1504 | 1.9394 | 1.9396 |
| (−0.016, 0.298, 0.429) | −0.1502 | −0.1514 | 1.9419 | 1.9420 |
| (−0.068, 0.338, −0.443) | −0.1418 | −0.1454 | 1.9464 | 1.9469 |
| (0.005, 0.232, −0.261) | −0.1541 | −0.1538 | 1.9398 | 1.9398 |
| (−0.026, 0.237, −0.222) | −0.1483 | −0.1503 | 1.9397 | 1.9398 |
| (−0.016, 0.298, −0.321) | −0.1528 | −0.1537 | 1.9417 | 1.9418 |
| (−0.068, 0.338, −0.193) | −0.1391 | −0.1434 | 1.9466 | 1.9472 |
| (0.171, 0.482, −0.011) | −0.1310 | −0.1309 | 1.9787 | 1.9786 |
| (0.14, 0.487, 0.028) | −0.1296 | −0.1317 | 1.9682 | 1.9684 |
| (0.15, −0.452, −0.071) | −0.1269 | −0.1278 | 1.9698 | 1.9699 |
| (0.099, −0.412, 0.057) | −0.1304 | −0.1354 | 1.9546 | 1.9550 |
| (0.171, 0.482, −0.261) | −0.1336 | −0.1335 | 1.9787 | 1.9786 |
| (0.14, 0.487, −0.222) | −0.1317 | −0.1333 | 1.9685 | 1.9685 |
| (0.15, −0.452, −0.321) | −0.1309 | −0.1317 | 1.9695 | 1.9697 |
| (0.099, −0.412, −0.193) | −0.1302 | −0.1351 | 1.9549 | 1.9551 |
| (0.171, −0.268, −0.011) | −0.1280 | −0.1275 | 1.9721 | 1.9721 |
| (0.14, −0.263, 0.028) | −0.1271 | −0.1289 | 1.9611 | 1.9613 |
| (0.15, −0.202, −0.071) | −0.1287 | −0.1305 | 1.9636 | 1.9636 |
| (0.099, −0.162, 0.057) | −0.1330 | −0.1371 | 1.9478 | 1.9479 |
| (0.171, −0.268, 0.239) | −0.1315 | −0.1310 | 1.9717 | 1.9717 |
| (0.14, −0.263, 0.278) | −0.1313 | −0.1326 | 1.9606 | 1.9608 |
| (0.15, −0.202, 0.179) | −0.1313 | −0.1327 | 1.9634 | 1.9634 |
| (0.099, −0.162, 0.307) | −0.1362 | −0.1399 | 1.9472 | 1.9475 |
| (0.171, −0.268, −0.261) | −0.1291 | −0.1286 | 1.9717 | 1.9718 |
| (0.14, −0.263, −0.222) | −0.1268 | −0.1291 | 1.9609 | 1.9611 |
| (0.15, −0.202, −0.321) | −0.1310 | −0.1327 | 1.9631 | 1.9632 |
| (0.099, −0.162, −0.193) | −0.1318 | −0.1370 | 1.9476 | 1.9479 |

Over all the bands, weighted by how near each level is to its edge, the root mean square miss is 2.9 meV. The series overshoots the calculated edges by 3 meV at most.

### Valleys and band edges

A valley is a minimum of a band's distance from the gap. Minima with a barrier of under 15 meV between them count as one valley, which is placed at a point of symmetry if it holds one, and its depth is that of its lowest point. These lie within 0.3 eV of their edge. Copies are those that symmetry makes, less any that are joined in that way, and more copies or bands hold more carriers at the same energy.

| Carriers | k | Depth (eV) | Copies | Bands |
| --- | --- | --- | --- | --- |
| holes | (−0.167, 0.361, 0.083) | 0.000 | 2 | 1 |
| holes | (0.167, −0.194, 0.083) | 0.039 | 2 | 1 |
| holes | (0, 0, 0.5) | 0.070 | 1 | 1 |
| holes | (0.5, 0.5, 0) | 0.092 | 1 | 1 |
| holes | (0, 0, 0.5) | 0.140 | 1 | 1 |
| holes | (0, 0, 0) | 0.150 | 1 | 1 |
| holes | (0, 0, 0) | 0.167 | 1 | 3 |
| holes | (0, 0.5, 0.5) | 0.214 | 1 | 1 |
| holes | (0, 0, 0) | 0.230 | 1 | 1 |
| holes | (0, 0, 0.5) | 0.246 | 1 | 1 |
| electrons | (0, 0, 0.5) | 0.000 | 1 | 1 |
| electrons | (0, 0.5, 0.5) | 0.139 | 1 | 1 |

The highest valence band is 0.06 eV wide among the calculated points, and the lowest conduction band 0.15 eV.

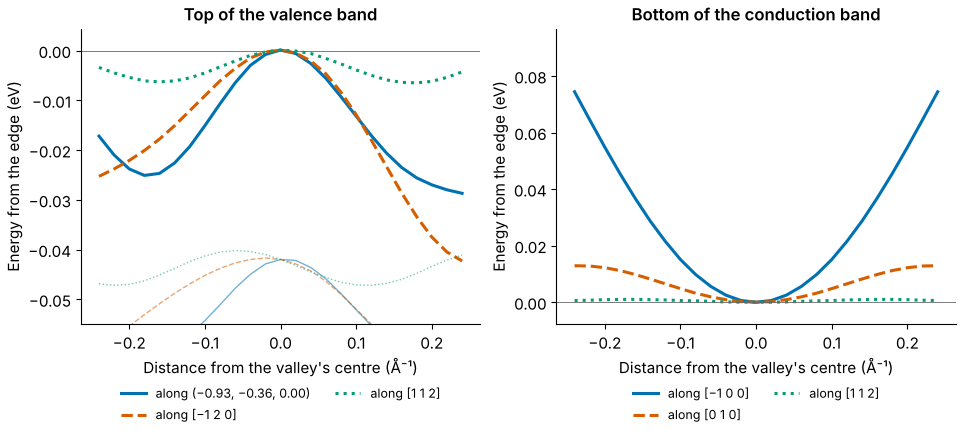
The interpolated bands of LuTa3SeBr22 (S3) near each edge, in r²SCAN, along the three principal axes of that side's conductivity. Thick lines are the band at the edge, and thin ones any of the next three that come into view. The two panels have their own scales.

The band at the holes' edge, in eV from that edge, through k = (−0.167, 0.361, 0.083):

| Distance (Å⁻¹) | Along (−0.93, −0.36, 0.00) | Along [−1 2 0] | Along [1 1 2] |
| --- | --- | --- | --- |
| −0.24 | −0.0172 | −0.0253 | −0.0034 |
| −0.22 | −0.0210 | −0.0238 | −0.0045 |
| −0.20 | −0.0238 | −0.0221 | −0.0054 |
| −0.18 | −0.0251 | −0.0201 | −0.0061 |
| −0.16 | −0.0247 | −0.0178 | −0.0063 |
| −0.14 | −0.0226 | −0.0151 | −0.0061 |
| −0.12 | −0.0193 | −0.0121 | −0.0055 |
| −0.10 | −0.0151 | −0.0091 | −0.0045 |
| −0.08 | −0.0107 | −0.0061 | −0.0033 |
| −0.06 | −0.0065 | −0.0036 | −0.0021 |
| −0.04 | −0.0030 | −0.0015 | −0.0010 |
| −0.02 | −0.0008 | −0.0003 | −0.0003 |
| 0.00 | 0.0001 | 0.0001 | 0.0001 |
| 0.02 | −0.0006 | −0.0005 | −0.0001 |
| 0.04 | −0.0026 | −0.0021 | −0.0006 |
| 0.06 | −0.0056 | −0.0047 | −0.0016 |
| 0.08 | −0.0093 | −0.0084 | −0.0027 |
| 0.10 | −0.0132 | −0.0129 | −0.0039 |
| 0.12 | −0.0171 | −0.0180 | −0.0050 |
| 0.14 | −0.0206 | −0.0233 | −0.0059 |
| 0.16 | −0.0235 | −0.0286 | −0.0064 |
| 0.18 | −0.0256 | −0.0334 | −0.0065 |
| 0.20 | −0.0270 | −0.0375 | −0.0062 |
| 0.22 | −0.0280 | −0.0405 | −0.0054 |
| 0.24 | −0.0287 | −0.0423 | −0.0043 |

Its rise is its mean move away from the gap at ±0.04 Å⁻¹, and a parabola has m/mₑ = 3.81 eV Å² × k² over that rise. These masses are the fitted series' at this one point, and the next section's average over all the warm carriers. A rise that is smaller than the fit's miss of 2.9 meV gives only a rough one.

| Along | Rise (meV) | Mass (mₑ) |
| --- | --- | --- |
| (−0.93, −0.36, 0.00) | 2.90 | 2.1 |
| [−1 2 0] | 1.90 | 3.2 |
| [1 1 2] | 0.90 | 6.8 |

The band at the electrons' edge, in eV from that edge, through k = (0, 0, 0.5):

| Distance (Å⁻¹) | Along [−1 0 0] | Along [0 1 0] | Along [1 1 2] |
| --- | --- | --- | --- |
| −0.24 | 0.0744 | 0.0129 | 0.0006 |
| −0.22 | 0.0645 | 0.0128 | 0.0007 |
| −0.20 | 0.0548 | 0.0122 | 0.0009 |
| −0.18 | 0.0455 | 0.0112 | 0.0010 |
| −0.16 | 0.0368 | 0.0098 | 0.0010 |
| −0.14 | 0.0287 | 0.0082 | 0.0009 |
| −0.12 | 0.0215 | 0.0065 | 0.0008 |
| −0.10 | 0.0151 | 0.0048 | 0.0006 |
| −0.08 | 0.0098 | 0.0032 | 0.0005 |
| −0.06 | 0.0056 | 0.0019 | 0.0003 |
| −0.04 | 0.0025 | 0.0009 | 0.0001 |
| −0.02 | 0.0006 | 0.0002 | 0.0000 |
| 0.00 | 0.0000 | 0.0000 | 0.0000 |
| 0.02 | 0.0006 | 0.0002 | 0.0000 |
| 0.04 | 0.0025 | 0.0009 | 0.0001 |
| 0.06 | 0.0056 | 0.0019 | 0.0003 |
| 0.08 | 0.0098 | 0.0032 | 0.0005 |
| 0.10 | 0.0151 | 0.0048 | 0.0006 |
| 0.12 | 0.0215 | 0.0065 | 0.0008 |
| 0.14 | 0.0287 | 0.0082 | 0.0009 |
| 0.16 | 0.0368 | 0.0098 | 0.0010 |
| 0.18 | 0.0455 | 0.0112 | 0.0010 |
| 0.20 | 0.0548 | 0.0122 | 0.0009 |
| 0.22 | 0.0645 | 0.0128 | 0.0007 |
| 0.24 | 0.0744 | 0.0129 | 0.0006 |

Its rises and masses are found in the same way. A rise that is smaller than the fit's miss gives only a rough mass.

| Along | Rise (meV) | Mass (mₑ) |
| --- | --- | --- |
| [−1 0 0] | 2.50 | 2.4 |
| [0 1 0] | 0.90 | 6.8 |
| [1 1 2] | 0.10 | flat |

### Effective masses

The mass that counts for conduction averages over every valley and band that the carriers occupy. With one time τ between collisions, σ = ne²τ/m, so the calculated σ/τ and n give the tensor 1/m without any knowledge of τ.

For holes at 300 K, BoltzTraP2 returned these densities and conductivities, with σ/τ in 10¹⁶ S/(m s):

| Fermi level into the band (eV) | Holes per cm³ | xx | xy | xz | yy | yz | zz |
| --- | --- | --- | --- | --- | --- | --- | --- |
| −0.280 | 1.38×10¹⁶ | 0.0028 | 0.0003 | 0.0000 | 0.0022 | 0.0000 | 0.0004 |
| −0.260 | 2.99×10¹⁶ | 0.0062 | 0.0007 | 0.0000 | 0.0047 | −0.0001 | 0.0008 |
| −0.240 | 6.48×10¹⁶ | 0.0134 | 0.0015 | 0.0000 | 0.0101 | −0.0001 | 0.0017 |
| −0.220 | 1.40×10¹⁷ | 0.0290 | 0.0032 | 0.0001 | 0.0219 | −0.0003 | 0.0036 |
| −0.200 | 3.04×10¹⁷ | 0.0628 | 0.0070 | 0.0002 | 0.0475 | −0.0006 | 0.0078 |
| −0.180 | 6.60×10¹⁷ | 0.1362 | 0.0152 | 0.0003 | 0.1028 | −0.0013 | 0.0168 |
| −0.160 | 1.43×10¹⁸ | 0.2949 | 0.0330 | 0.0007 | 0.2228 | −0.0028 | 0.0365 |
| −0.140 | 3.10×10¹⁸ | 0.6381 | 0.0714 | 0.0016 | 0.4821 | −0.0061 | 0.0789 |
| −0.120 | 6.70×10¹⁸ | 1.3782 | 0.1544 | 0.0035 | 1.0415 | −0.0132 | 0.1706 |
| −0.100 | 1.45×10¹⁹ | 2.9639 | 0.3332 | 0.0075 | 2.2413 | −0.0282 | 0.3674 |
| −0.080 | 3.11×10¹⁹ | 6.3171 | 0.7151 | 0.0161 | 4.7837 | −0.0595 | 0.7852 |
| −0.060 | 6.63×10¹⁹ | 13.2142 | 1.5175 | 0.0336 | 10.0357 | −0.1217 | 1.6526 |

Between those rows, the 1.0×10¹⁷ holes per cm³ of a net doping of 10¹⁷ have this σ/τ, in the same unit:

```
    0.020639     0.002306     0.000052
    0.002306     0.015588    -0.000198
    0.000052    -0.000198     0.002552
```

Dividing by ne²/mₑ = 0.2818, also in that unit, gives 1/m in 1/mₑ:

```
    0.07324     0.00818     0.00019
    0.00818     0.05532    -0.00070
    0.00019    -0.00070     0.00906
```

Its principal masses are 13 along (0.93, 0.36, 0.00), 19 along [−1 2 0] and over 30 along [1 1 2]. The conductivity mass of grains side by side is their harmonic mean, 21.8 mₑ. The Fermi level lies 0.229 eV from the edge, inside the gap, where one parabolic band of free electrons would hold 3.60×10¹⁵ per cm³. The density-of-states mass is therefore (1.00×10¹⁷/3.60×10¹⁵)^(2/3) = 9.17 mₑ.

With four different tenths of the k-points left out of the fit, though never the two at the edges, the conductivity mass is 21.90, 22.36, 22.88 and 21.99. Its largest change, 1.1 mₑ, is taken as the error from the sampling.

For electrons at 300 K, BoltzTraP2 returned these densities and conductivities, with σ/τ in 10¹⁶ S/(m s):

| Fermi level into the band (eV) | Electrons per cm³ | xx | xy | xz | yy | yz | zz |
| --- | --- | --- | --- | --- | --- | --- | --- |
| −0.260 | 1.06×10¹⁶ | 0.0092 | 0.0002 | 0.0000 | 0.0004 | 0.0000 | 0.0000 |
| −0.240 | 2.30×10¹⁶ | 0.0199 | 0.0004 | 0.0000 | 0.0009 | 0.0000 | 0.0000 |
| −0.220 | 4.99×10¹⁶ | 0.0431 | 0.0008 | 0.0000 | 0.0021 | 0.0000 | 0.0000 |
| −0.200 | 1.08×10¹⁷ | 0.0933 | 0.0017 | 0.0000 | 0.0044 | 0.0000 | 0.0000 |
| −0.180 | 2.34×10¹⁷ | 0.2023 | 0.0038 | −0.0001 | 0.0096 | 0.0000 | 0.0001 |
| −0.160 | 5.07×10¹⁷ | 0.4381 | 0.0081 | −0.0002 | 0.0209 | −0.0001 | 0.0001 |
| −0.140 | 1.10×10¹⁸ | 0.9482 | 0.0176 | −0.0005 | 0.0451 | −0.0001 | 0.0003 |
| −0.120 | 2.37×10¹⁸ | 2.0488 | 0.0379 | −0.0011 | 0.0971 | −0.0003 | 0.0006 |
| −0.100 | 5.11×10¹⁸ | 4.4101 | 0.0811 | −0.0023 | 0.2078 | −0.0006 | 0.0012 |
| −0.080 | 1.09×10¹⁹ | 9.4179 | 0.1711 | −0.0050 | 0.4382 | −0.0012 | 0.0026 |
| −0.060 | 2.31×10¹⁹ | 19.7823 | 0.3504 | −0.0105 | 0.8959 | −0.0024 | 0.0053 |
| −0.040 | 4.73×10¹⁹ | 40.2084 | 0.6766 | −0.0214 | 1.7244 | −0.0046 | 0.0102 |
| −0.020 | 9.18×10¹⁹ | 76.9470 | 1.1756 | −0.0409 | 2.9769 | −0.0079 | 0.0177 |

Between those rows, the 1.0×10¹⁷ electrons per cm³ of a net doping of 10¹⁷ have this σ/τ, in the same unit:

```
    0.086355     0.001605    -0.000046
    0.001605     0.004115    -0.000011
   -0.000046    -0.000011     0.000025
```

Dividing by ne²/mₑ = 0.2818, also in that unit, gives 1/m in 1/mₑ:

```
    0.30645     0.00569    -0.00016
    0.00569     0.01460    -0.00004
   -0.00016    -0.00004     0.00009
```

Its principal masses are 3.3 along [1 0 0], over 30 along [0 1 0] and over 30 along [1 1 2]. The conductivity mass of grains side by side is their harmonic mean, 9.34 mₑ. The Fermi level lies 0.202 eV from the edge, inside the gap, where one parabolic band of free electrons would hold 1.01×10¹⁶ per cm³. The density-of-states mass is therefore (1.00×10¹⁷/1.01×10¹⁶)^(2/3) = 4.60 mₑ.

With four different tenths of the k-points left out of the fit, though never the two at the edges, the conductivity mass is 9.343, 9.342, 9.341 and 9.341. Its largest change, 0.0012 mₑ, is taken as the error from the sampling. BoltzTraP2's four fits and sums, for both carriers, took 38 s on 4 CPUs (Intel Xeon @ 2.80GHz).

Hotter carriers reach further from the edge, where a band is no longer a parabola and other valleys begin:

| Carriers | T (K) | Lightest | Middle | Heaviest | Conductivity mass | Density-of-states mass |
| --- | --- | --- | --- | --- | --- | --- |
| holes | 300 | 13.1 | 19.2 | over 30 | 21.8 | 9.17 |
| holes | 600 | 28.9 | over 30 | over 30 | over 30 | 9.07 |
| holes | 900 | over 30 | over 30 | over 30 | over 30 | 8.66 |
| electrons | 300 | 3.26 | over 30 | over 30 | 9.34 | 4.60 |
| electrons | 600 | 4.73 | over 30 | over 30 | 13.8 | 3.45 |
| electrons | 900 | 7.11 | over 30 | over 30 | 20.6 | 3.06 |

### The undoped crystal

A band holds carriers as N = 2(m kT/2πħ²)^(3/2) levels at its edge would, with m the density-of-states mass above. Heat then excites nᵢ = √(N_c N_v) exp(−E_g/2kT) of each kind. The gap is 2.060 + 1.354 = 3.414 eV, with the correction from the dielectric-dependent hybrid of r²SCAN, and is kept at its value for atoms at rest. Hybrids differ in how much exact exchange they mix in, and so in the gap. In the calculation of this polymorph's optics, HSE06 widens it by 2.738 − 2.070 = 0.668 eV. That would multiply nᵢ at 300 K by exp((1.354 − 0.668) eV/2kT), which is about 5.8×10⁵, and shows how uncertain nᵢ is.

| T (K) | N_c (per cm³) | N_v (per cm³) | E_g/2kT | nᵢ (per cm³) | Fermi level above the valence top (eV) |
| --- | --- | --- | --- | --- | --- |
| 300 | 2.48×10²⁰ | 6.97×10²⁰ | 66.03 | 8.78×10⁻⁹ | 1.720 |
| 600 | 4.55×10²⁰ | 1.94×10²¹ | 33.01 | 4.32×10⁶ | 1.744 |
| 900 | 6.97×10²⁰ | 3.32×10²¹ | 22.01 | 4.21×10¹¹ | 1.767 |

### Limits

A mass's error bar is its largest change when a tenth of the k-points is left out of the fit. That covers the sampling alone, and not the functional or the model. Spin–orbit coupling is left out of S3, though heavy elements make up much of a band edge in the run that relaxed the cell, so that side's mass is uncertain. No Boltzmann mobility is given for holes. The holes' conductivity mass is over 3 electron masses, so they would go only about an atomic spacing between collisions, and band transport doesn't describe them. No Boltzmann mobility is given for electrons. The electrons' conductivity mass is over 3 electron masses, so they would go only about an atomic spacing between collisions, and band transport doesn't describe them. Whether the crystal can be doped is a question for its defects.

## Thermoelectric transport in LuTa3SeBr22 (S3)

The bands are VASP's, in r²SCAN, with a Hubbard U where the polymorph has one.

The values are those of state S3, which stands for the polymorph. The bands, and any rates of scattering, are those of the calculation of the carriers.

### From the bands alone

The Seebeck coefficient S is the mean entropy that a carrier takes with it, over its charge. It depends on how the time between collisions changes with energy, and not on its size, so with few carriers, all of one kind, the bands nearly settle it. Rigid bands are filled to each doping. Two simple models show how much it hangs on the scattering: one time for all carriers, and a rate in proportion to the density of states, as sound waves give. σ/τ is the conductivity for each second of that one time. A mean S is tr(σS)/tr σ, in which each direction counts by its conductivity, so off-diagonal terms can put it outside the three entries shown. The second model's rate can turn the sign of S, which is that model's doing and no prediction. Where heat excites about as many carriers as the doping gives, electrons and holes cancel in S, which then hangs on the gap and on the ratio of their times.

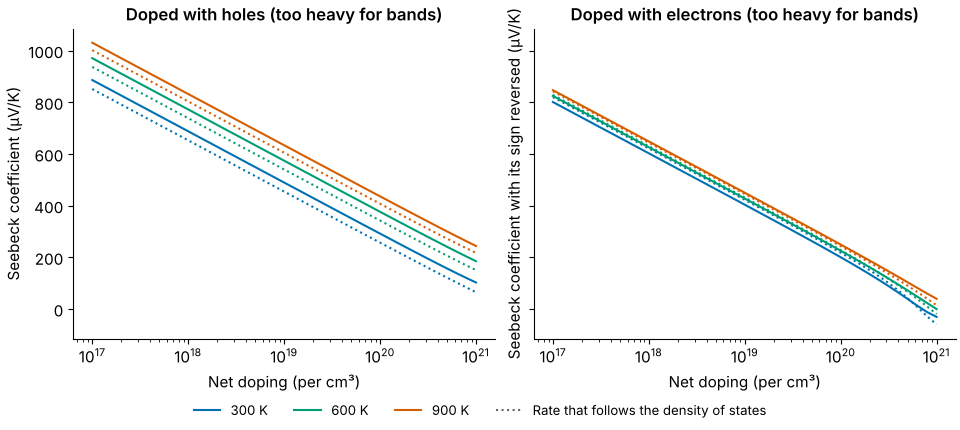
The Seebeck coefficient of LuTa3SeBr22 (S3) from its bands alone, for grains side by side. Solid lines give every carrier the same time between collisions, and dotted ones a rate of scattering in proportion to the density of states. Where the carriers are too heavy for bands, the values are only formal.

With holes, which are too heavy for band transport, so that these are formal values, BoltzTraP2's sums give the following, with S in μV/K:

| T (K) | Net doping per cm³ | Fermi level into the band (eV) | S xx | S yy | S zz | Mean S | Mean S in the second model | σ/τ (S/(m s)) |
| --- | --- | --- | --- | --- | --- | --- | --- | --- |
| 300 | 10¹⁷ | −0.229 | +878 | +888 | +932 | +886 | +851 | 1.29×10¹⁴ |
| 300 | 3×10¹⁷ | −0.200 | +784 | +793 | +838 | +792 | +757 | 3.88×10¹⁴ |
| 300 | 10¹⁸ | −0.169 | +680 | +689 | +734 | +688 | +653 | 1.29×10¹⁵ |
| 300 | 3×10¹⁸ | −0.141 | +585 | +595 | +639 | +593 | +558 | 3.87×10¹⁵ |
| 300 | 10¹⁹ | −0.110 | +482 | +491 | +536 | +490 | +455 | 1.29×10¹⁶ |
| 300 | 3×10¹⁹ | −0.081 | +387 | +396 | +442 | +395 | +360 | 3.82×10¹⁶ |
| 300 | 10²⁰ | −0.049 | +284 | +293 | +341 | +292 | +257 | 1.23×10¹⁷ |
| 300 | 3×10²⁰ | −0.018 | +190 | +199 | +255 | +199 | +164 | 3.36×10¹⁷ |
| 300 | 10²¹ | +0.022 | +91 | +101 | +177 | +103 | +65 | 8.32×10¹⁷ |
| 600 | 10¹⁷ | −0.510 | +971 | +956 | +1028 | +971 | +937 | 6.08×10¹³ |
| 600 | 3×10¹⁷ | −0.454 | +876 | +861 | +933 | +876 | +842 | 1.82×10¹⁴ |
| 600 | 10¹⁸ | −0.391 | +772 | +758 | +829 | +772 | +739 | 6.08×10¹⁴ |
| 600 | 3×10¹⁸ | −0.335 | +678 | +663 | +735 | +678 | +644 | 1.82×10¹⁵ |
| 600 | 10¹⁹ | −0.272 | +574 | +559 | +631 | +574 | +540 | 6.07×10¹⁵ |
| 600 | 3×10¹⁹ | −0.215 | +480 | +465 | +537 | +480 | +446 | 1.81×10¹⁶ |
| 600 | 10²⁰ | −0.152 | +377 | +361 | +433 | +376 | +342 | 5.95×10¹⁶ |
| 600 | 3×10²⁰ | −0.094 | +284 | +267 | +340 | +283 | +249 | 1.71×10¹⁷ |
| 600 | 10²¹ | −0.025 | +189 | +164 | +239 | +185 | +151 | 5.00×10¹⁷ |
| 900 | 10¹⁷ | −0.807 | +1048 | +996 | +1059 | +1031 | +1002 | 4.27×10¹³ |
| 900 | 3×10¹⁷ | −0.722 | +953 | +901 | +965 | +936 | +907 | 1.28×10¹⁴ |
| 900 | 10¹⁸ | −0.629 | +849 | +797 | +861 | +832 | +804 | 4.27×10¹⁴ |
| 900 | 3×10¹⁸ | −0.544 | +755 | +703 | +766 | +738 | +709 | 1.28×10¹⁵ |
| 900 | 10¹⁹ | −0.450 | +651 | +599 | +663 | +634 | +605 | 4.27×10¹⁵ |
| 900 | 3×10¹⁹ | −0.365 | +557 | +504 | +568 | +539 | +511 | 1.28×10¹⁶ |
| 900 | 10²⁰ | −0.271 | +454 | +400 | +464 | +436 | +407 | 4.23×10¹⁶ |
| 900 | 3×10²⁰ | −0.184 | +361 | +306 | +370 | +343 | +315 | 1.24×10¹⁷ |
| 900 | 10²¹ | −0.084 | +265 | +203 | +266 | +244 | +217 | 3.87×10¹⁷ |

With four different tenths of the k-points left out of the fit, the mean S at 300 K and 10¹⁹ holes per cm³ is +488.8, +488.3, +492.3 and +488.3.

With electrons, which are too heavy for band transport, so that these are formal values, BoltzTraP2's sums give the following, with S in μV/K:

| T (K) | Net doping per cm³ | Fermi level into the band (eV) | S xx | S yy | S zz | Mean S | Mean S in the second model | σ/τ (S/(m s)) |
| --- | --- | --- | --- | --- | --- | --- | --- | --- |
| 300 | 10¹⁷ | −0.202 | −805 | −732 | −746 | −801 | −820 | 3.02×10¹⁴ |
| 300 | 3×10¹⁷ | −0.174 | −710 | −638 | −651 | −706 | −725 | 9.05×10¹⁴ |
| 300 | 10¹⁸ | −0.142 | −606 | −534 | −547 | −603 | −622 | 3.02×10¹⁵ |
| 300 | 3×10¹⁸ | −0.114 | −512 | −439 | −453 | −508 | −527 | 9.04×10¹⁵ |
| 300 | 10¹⁹ | −0.082 | −407 | −335 | −349 | −404 | −423 | 3.00×10¹⁶ |
| 300 | 3×10¹⁹ | −0.053 | −312 | −238 | −255 | −308 | −327 | 8.94×10¹⁶ |
| 300 | 10²⁰ | −0.017 | −203 | −128 | −156 | −200 | −218 | 2.89×10¹⁷ |
| 300 | 3×10²⁰ | +0.026 | −96 | −24 | −102 | −94 | −106 | 7.75×10¹⁷ |
| 300 | 10²¹ | +0.122 | +33 | −65 | −163 | +31 | +60 | 1.05×10¹⁸ |
| 600 | 10¹⁷ | −0.435 | −826 | −799 | −1194 | −825 | −829 | 2.05×10¹⁴ |
| 600 | 3×10¹⁷ | −0.379 | −731 | −704 | −1100 | −730 | −734 | 6.14×10¹⁴ |
| 600 | 10¹⁸ | −0.316 | −627 | −600 | −996 | −626 | −630 | 2.05×10¹⁵ |
| 600 | 3×10¹⁸ | −0.259 | −532 | −506 | −902 | −532 | −536 | 6.13×10¹⁵ |
| 600 | 10¹⁹ | −0.197 | −428 | −402 | −800 | −428 | −431 | 2.04×10¹⁶ |
| 600 | 3×10¹⁹ | −0.139 | −333 | −308 | −709 | −332 | −336 | 6.04×10¹⁶ |
| 600 | 10²⁰ | −0.072 | −226 | −206 | −618 | −225 | −228 | 1.93×10¹⁷ |
| 600 | 3×10²⁰ | −0.002 | −122 | −123 | −547 | −123 | −122 | 5.03×10¹⁷ |
| 600 | 10²¹ | +0.109 | +5 | −96 | −438 | 0 | +20 | 8.56×10¹⁷ |
| 900 | 10¹⁷ | −0.686 | −844 | −887 | −1211 | −847 | −842 | 1.37×10¹⁴ |
| 900 | 3×10¹⁷ | −0.601 | −750 | −792 | −1117 | −752 | −748 | 4.11×10¹⁴ |
| 900 | 10¹⁸ | −0.508 | −646 | −689 | −1013 | −649 | −644 | 1.37×10¹⁵ |
| 900 | 3×10¹⁸ | −0.422 | −551 | −594 | −918 | −554 | −549 | 4.10×10¹⁵ |
| 900 | 10¹⁹ | −0.329 | −447 | −491 | −814 | −450 | −445 | 1.36×10¹⁶ |
| 900 | 3×10¹⁹ | −0.242 | −352 | −398 | −719 | −355 | −350 | 4.03×10¹⁶ |
| 900 | 10²⁰ | −0.145 | −246 | −300 | −613 | −250 | −243 | 1.29×10¹⁷ |
| 900 | 3×10²⁰ | −0.048 | −146 | −224 | −510 | −151 | −141 | 3.39×10¹⁷ |
| 900 | 10²¹ | +0.084 | −27 | −189 | −372 | −39 | −14 | 6.74×10¹⁷ |

With four different tenths of the k-points left out of the fit, the mean S at 300 K and 10¹⁹ electrons per cm³ is −403.7, −403.7, −403.7 and −403.7.

### Limits

The error bar on a Seebeck coefficient from the bands alone is its largest change when a tenth of the k-points is left out of the fit. That covers the sampling alone, and not the functional or the model. Spin–orbit coupling is left out of S3, though heavy elements make up much of a band edge in the run that relaxed the cell, so that side's mass is uncertain. No power factor is given for holes. The holes' conductivity mass is over 3 electron masses, so they would go only about an atomic spacing between collisions, and band transport doesn't describe them. No power factor is given for electrons. The electrons' conductivity mass is over 3 electron masses, so they would go only about an atomic spacing between collisions, and band transport doesn't describe them. The holes are so heavy that they may hop, and the Seebeck coefficient of a band then doesn't apply. The electrons are so heavy that they may hop, and the Seebeck coefficient of a band then doesn't apply. The bands are taken as rigid, and as they are at 0 K. Whether the crystal can be doped so far, or survives these temperatures, isn't decided here.
